# Simulated properties of Mg5Sb4S2O9, polymorph F1

The nominal charges in Mg5Sb4S2O9 are Mg +2, Sb +3, S -2 and O -2. A structure search gave the polymorphs and their orderings their names. “The learned potential” is the interatomic potential of that search. Our DFT code, like VASP, is a plane-wave DFT code. These logs supplement a report on the compound, whose other calculations supply the inputs that aren't derived here.

F1-1, one ordering of polymorph F1, as relaxed in r²SCAN+rVV10 with no U, in fractional coordinates:
P1; a 5.225, b 8.102, c 8.848, α 108.3, β 93.3, γ 108.3
Mg 0.893 0.828 0.547
Mg 0.354 0.673 0.641
Mg 0.128 0.224 0.587
Mg 0.510 0.026 0.508
Mg 0.643 0.402 0.455
Sb 0.806 0.529 0.797
Sb 0.031 0.960 0.235
Sb 0.287 0.575 0.228
Sb 0.525 0.094 0.858
S 0.911 0.317 0.235
S 0.387 0.850 0.967
O 0.627 0.921 0.677
O 0.957 0.633 0.627
O 0.806 0.294 0.639
O 0.232 0.053 0.677
O 0.437 0.468 0.676
O 0.168 0.790 0.347
O 0.514 0.604 0.426
O 0.342 0.159 0.394
O 0.826 0.982 0.415
Mg has 5 or 6 S/O at 1.95–2.76 Å; Sb has 3 S/O at 1.96–2.40 Å.
By those neighbours, the Mg polyhedra share corners and edges with one another and form sheets; the Sb polyhedra share corners with one another and form isolated groups. All the bonds between cations and anions together form sheets.

A calculation below may use another cell or other axes, or relax the structure again.

## Charges and bonding of Mg5Sb4S2O9 in polymorph F1

Values are for ordering F1-1 (P1) alone. It stands for 100% of this polymorph's weight at 300 K, which includes any orderings that have no DFT of their own.

Bader's analysis divides space at the surfaces across which the electron density has no gradient, so that each nucleus has a basin. The basins were found in the density of all electrons, rebuilt from the projector-augmented waves, with the weights of Yu and Trinkle in critic2. The smooth valence density was then added up in them, since a grid can't resolve the cusps at the nuclei.

The cell has 20 atoms, and these vectors in Å, which fix the axes x, y and z and all fractional coordinates: a₁ = (5.2247, 0.0042, 0.0381); a₂ = (-2.5480, 7.6908, -0.0619); a₃ = (-0.5722, -3.0492, 8.2861). The density is that of r²SCAN+rVV10 in VASP at 600 eV, on a 5×3×3 mesh of k-points, and is tabulated on a grid of 90×144×150 points.

```
       N       E                     dE             d eps       ncg     rms          rms(c)
DAV:   1    -0.229289641774E+03   -0.22929E+03   -0.70945E+00  7528   0.395E+01    0.441E+00
DAV:   2    -0.228837370275E+03    0.45227E+00   -0.15530E+00  7672   0.280E+01    0.124E+00
DAV:   3    -0.228858930964E+03   -0.21561E-01   -0.49007E-01  7912   0.675E+00    0.109E+00
DAV:   4    -0.228854328274E+03    0.46027E-02   -0.38918E-02  7888   0.263E+00    0.819E-01
DAV:   5    -0.228856265237E+03   -0.19370E-02   -0.77542E-03  7872   0.179E+00    0.256E-01
DAV:   6    -0.228854997959E+03    0.12673E-02   -0.52992E-03  7832   0.144E+00    0.704E-02
DAV:   7    -0.228855018597E+03   -0.20638E-04   -0.13813E-03  7728   0.314E-01    0.498E-02
DAV:   8    -0.228855036045E+03   -0.17448E-04   -0.17987E-04  6504   0.211E-01    0.420E-02
DAV:   9    -0.228854996297E+03    0.39748E-04   -0.14250E-04  6256   0.127E-01    0.216E-02
DAV:  10    -0.228854987267E+03    0.90299E-05   -0.14436E-05  3824   0.759E-02    0.729E-03
DAV:  11    -0.228854986604E+03    0.66383E-06   -0.72601E-06  3112   0.712E-02
   1 F= -.22885499E+03 E0= -.22885499E+03  d E =-.386159E-11
```

This is critic2's table, with the atoms in order of atomic number. Volumes are in bohr³, each of 0.14818 Å³. The last column has the valence electrons in each basin, and the columns cp, ncp and mult, which label the sites, aren't used. Nor are Pop and Lap, the sums of the whole density and its Laplacian, which the cusps spoil.

```
* Integrated atomic properties
# Integrable properties 1 to 4
# Id   cp   ncp   Name  Z   mult     Volume            Pop             Lap          electrons
  1    1    1      O    8   --   1.03046797E+02  9.47768886E+00 -3.43482608E-01  7.46023363E+00
  2    2    2      O    8   --   1.03050916E+02  9.61002232E+00 -1.41041328E-01  7.48130162E+00
  3    3    3      O    8   --   1.03791514E+02  9.46737709E+00 -2.85299553E-01  7.45288051E+00
  4    4    4      O    8   --   1.13007362E+02  9.49763292E+00  3.19616404E-01  7.47170826E+00
  5    5    5      O    8   --   1.09330862E+02  9.49622239E+00  1.89515683E-01  7.47039653E+00
  6    6    6      O    8   --   1.04108705E+02  9.40248730E+00  7.58605085E-02  7.38169359E+00
  7    7    7      O    8   --   1.02803141E+02  9.49443455E+00  7.68669011E-01  7.44590369E+00
  8    8    8      O    8   --   1.02325985E+02  9.51928571E+00 -1.61827341E-01  7.45827491E+00
  9    9    9      O    8   --   9.70518641E+01  9.48583346E+00  1.80143083E-01  7.46066925E+00
  10   10   10     Mg   12  --   3.27534005E+01  1.03011300E+01 -5.48030942E-01  3.11936016E-01
  11   11   11     Mg   12  --   3.50237028E+01  1.04470938E+01  8.62847752E-01  3.30800591E-01
  12   12   12     Mg   12  --   3.47073064E+01  1.02261488E+01  1.91224180E-01  3.22951001E-01
  13   13   13     Mg   12  --   3.16038978E+01  1.02691196E+01 -9.78104283E-02  3.21131833E-01
  14   14   14     Mg   12  --   3.47370706E+01  1.03535832E+01 -1.58645133E+00  3.22403432E-01
  15   15   15     S    16  --   2.29413524E+02  1.70065827E+01  7.91372835E-01  7.11199828E+00
  16   16   16     S    16  --   2.16242854E+02  1.70166194E+01 -1.67049560E-01  7.05370816E+00
  17   17   17     Sb   51  --   1.66021605E+02  4.74972236E+01  3.20635429E-01  1.31832825E+01
  18   18   18     Sb   51  --   1.52804566E+02  4.79297633E+01 -7.43762616E-01  1.31568838E+01
  19   19   19     Sb   51  --   1.90623279E+02  4.91341928E+01  4.04355171E-01  1.33937446E+01
  20   20   20     Sb   51  --   1.81525412E+02  4.78106392E+01 -2.94843489E-02  1.34080978E+01
------------------------------------------------------------------------------------------------
  Sum                            2.24397377E+03  3.63443081E+02 -4.73433098E-12  1.36000000E+02
```

critic2 took 9.3 s, reading the grids included, with 16 threads (Intel(R) Xeon(R) Processor).

The basins hold 136.000 of the cell's 136 valence electrons, and fill 332.52 of its 332.52 Å³. An atom's charge is the valence count that the calculation gives it, less the electrons N in its basin. Its radius is that of a sphere of the basin's volume.

| Site | Atoms | Fractional position | Valence | N | Charge (e) | Volume (Å³) | Radius (Å) |
| --- | --- | --- | --- | --- | --- | --- | --- |
| Mg1 | 1 | 0.893 0.828 0.547 | 2 | 0.312 | +1.688 | 4.85 | 1.05 |
| Mg2 | 1 | 0.354 0.673 0.641 | 2 | 0.331 | +1.669 | 5.19 | 1.07 |
| Mg3 | 1 | 0.128 0.224 0.587 | 2 | 0.323 | +1.677 | 5.14 | 1.07 |
| Mg4 | 1 | 0.510 0.026 0.508 | 2 | 0.321 | +1.679 | 4.68 | 1.04 |
| Mg5 | 1 | 0.643 0.402 0.455 | 2 | 0.322 | +1.678 | 5.15 | 1.07 |
| Sb1 | 1 | 0.806 0.529 0.797 | 15 | 13.183 | +1.817 | 24.60 | 1.80 |
| Sb2 | 1 | 0.031 0.960 0.235 | 15 | 13.157 | +1.843 | 22.64 | 1.76 |
| Sb3 | 1 | 0.287 0.575 0.228 | 15 | 13.394 | +1.606 | 28.25 | 1.89 |
| Sb4 | 1 | 0.525 0.094 0.858 | 15 | 13.408 | +1.592 | 26.90 | 1.86 |
| S1 | 1 | 0.911 0.317 0.235 | 6 | 7.112 | -1.112 | 34.00 | 2.01 |
| S2 | 1 | 0.387 0.850 0.967 | 6 | 7.054 | -1.054 | 32.04 | 1.97 |
| O1 | 1 | 0.627 0.921 0.677 | 6 | 7.460 | -1.460 | 15.27 | 1.54 |
| O2 | 1 | 0.957 0.633 0.627 | 6 | 7.481 | -1.481 | 15.27 | 1.54 |
| O3 | 1 | 0.806 0.294 0.639 | 6 | 7.453 | -1.453 | 15.38 | 1.54 |
| O4 | 1 | 0.232 0.053 0.677 | 6 | 7.472 | -1.472 | 16.75 | 1.59 |
| O5 | 1 | 0.437 0.468 0.676 | 6 | 7.470 | -1.470 | 16.20 | 1.57 |
| O6 | 1 | 0.168 0.790 0.347 | 6 | 7.382 | -1.382 | 15.43 | 1.54 |
| O7 | 1 | 0.514 0.604 0.426 | 6 | 7.446 | -1.446 | 15.23 | 1.54 |
| O8 | 1 | 0.342 0.159 0.394 | 6 | 7.458 | -1.458 | 15.16 | 1.54 |
| O9 | 1 | 0.826 0.982 0.415 | 6 | 7.461 | -1.461 | 14.38 | 1.51 |

For an error bar the charges were found again in r²SCAN with lighter settings: 500 eV, a 3×2×2 mesh, a grid of 72×120×128 points and no rVV10.

```
* Integrated atomic properties
# Integrable properties 1 to 4
# Id   cp   ncp   Name  Z   mult     Volume            Pop             Lap          electrons
  1    1    1      O    8   --   1.02837630E+02  9.48026113E+00  5.59440964E-01  7.45946039E+00
  2    2    2      O    8   --   1.02950636E+02  9.57581908E+00  5.27144467E-01  7.48065813E+00
  3    3    3      O    8   --   1.03521719E+02  9.48152440E+00  1.85244758E+00  7.45152390E+00
  4    4    4      O    8   --   1.12528955E+02  9.46969641E+00  1.36616945E+00  7.46950927E+00
  5    5    5      O    8   --   1.08864197E+02  9.46101492E+00 -9.76297491E-01  7.46795693E+00
  6    6    6      O    8   --   1.03979482E+02  9.37814713E+00 -2.89191191E-02  7.38094901E+00
  7    7    7      O    8   --   1.02619687E+02  9.45732335E+00  2.60422784E-01  7.44501751E+00
  8    8    8      O    8   --   1.02023207E+02  9.45750497E+00 -5.71349811E-01  7.45682998E+00
  9    9    9      O    8   --   9.68646858E+01  9.47055369E+00  3.24254670E-01  7.45941613E+00
  10   10   10     Mg   12  --   3.28689666E+01  1.03097503E+01 -2.01562970E-01  3.13223448E-01
  11   11   11     Mg   12  --   3.51050250E+01  1.01685576E+01  6.43635333E-01  3.31299399E-01
  12   12   12     Mg   12  --   3.47393681E+01  1.05386089E+01 -3.19211207E+00  3.23687857E-01
  13   13   13     Mg   12  --   3.17204217E+01  1.03850198E+01 -1.35200124E-01  3.22517011E-01
  14   14   14     Mg   12  --   3.49145754E+01  1.04085226E+01 -5.84009805E-01  3.24135683E-01
  15   15   15     S    16  --   2.29274979E+02  1.69604135E+01 -7.16919511E+00  7.11247707E+00
  16   16   16     S    16  --   2.16609424E+02  1.78901948E+01 -5.74101942E-01  7.05632380E+00
  17   17   17     Sb   51  --   1.66498065E+02  4.79252271E+01 -6.28115850E-01  1.31837159E+01
  18   18   18     Sb   51  --   1.52933234E+02  5.08797732E+01  8.71235840E+00  1.31564009E+01
  19   19   19     Sb   51  --   1.90848724E+02  4.80085354E+01 -1.57663401E-02  1.33945245E+01
  20   20   20     Sb   51  --   1.82270782E+02  4.81230360E+01 -1.69243017E-01  1.34103722E+01
------------------------------------------------------------------------------------------------
  Sum                            2.24397377E+03  3.66829484E+02  7.26252392E-13  1.35999999E+02
```

critic2 took 3.2 s, reading the grids included, with 16 threads (AMD EPYC).

Then they were found with those settings in the hybrid HSE06.

```
       N       E                     dE             d eps       ncg     rms          rms(c)
DAV:   1    -0.137973742952E+03   -0.13797E+03   -0.26069E+00  2316   0.152E+01    0.731E-01
DAV:   2    -0.138005959110E+03   -0.32216E-01   -0.24180E-01  2302   0.687E+00    0.832E-01
DAV:   3    -0.138005119651E+03    0.83946E-03   -0.25055E-02  2140   0.157E+00    0.694E-01
DAV:   4    -0.138004356351E+03    0.76330E-03   -0.50467E-03  1806   0.687E-01    0.512E-01
DAV:   5    -0.138003861574E+03    0.49478E-03   -0.75939E-04   976   0.504E-01    0.383E-01
DAV:   6    -0.138003564283E+03    0.29729E-03   -0.90347E-04   930   0.649E-01    0.290E-01
DAV:   7    -0.138003416097E+03    0.14819E-03   -0.77136E-04   812   0.539E-01    0.217E-01
DAV:   8    -0.138003350816E+03    0.65282E-04   -0.58302E-04   828   0.707E-01    0.163E-01
DAV:   9    -0.138003387955E+03   -0.37139E-04   -0.11577E-03   928   0.527E-01    0.120E-01
DAV:  10    -0.138003423704E+03   -0.35749E-04   -0.54552E-04   726   0.672E-01    0.917E-02
DAV:  11    -0.138003482216E+03   -0.58512E-04   -0.71047E-04   740   0.475E-01    0.685E-02
DAV:  12    -0.138003531156E+03   -0.48940E-04   -0.46461E-04   718   0.618E-01    0.528E-02
DAV:  13    -0.138003581235E+03   -0.50080E-04   -0.47824E-04   722   0.417E-01    0.396E-02
DAV:  14    -0.138003624626E+03   -0.43391E-04   -0.38167E-04   694   0.554E-01
   1 F= -.13800362E+03 E0= -.13800362E+03  d E =-.151832E-21
```

```
* Integrated atomic properties
# Integrable properties 1 to 4
# Id   cp   ncp   Name  Z   mult     Volume            Pop             Lap          electrons
  1    1    1      O    8   --   1.02965576E+02  9.48383103E+00  6.05910537E-01  7.46324987E+00
  2    2    2      O    8   --   1.02948620E+02  9.57713632E+00  6.20579640E-01  7.48206511E+00
  3    3    3      O    8   --   1.03704437E+02  9.48749683E+00  1.76904908E+00  7.45758510E+00
  4    4    4      O    8   --   1.12754212E+02  9.47387219E+00  1.37301851E+00  7.47381008E+00
  5    5    5      O    8   --   1.08904252E+02  9.46382174E+00 -1.18880441E+00  7.47082696E+00
  6    6    6      O    8   --   1.04339322E+02  9.39007149E+00  1.16684336E-01  7.39320228E+00
  7    7    7      O    8   --   1.02676622E+02  9.46150702E+00  3.11631268E-01  7.44951464E+00
  8    8    8      O    8   --   1.02021675E+02  9.45980392E+00 -5.59745822E-01  7.45930224E+00
  9    9    9      O    8   --   9.69617220E+01  9.47399393E+00  3.00747801E-01  7.46299132E+00
  10   10   10     Mg   12  --   3.29763876E+01  1.03165884E+01 -2.58421677E-01  3.19308679E-01
  11   11   11     Mg   12  --   3.51959412E+01  1.01751830E+01  6.67850816E-01  3.37281357E-01
  12   12   12     Mg   12  --   3.48031103E+01  1.05449569E+01 -3.14274575E+00  3.29392190E-01
  13   13   13     Mg   12  --   3.18030263E+01  1.03919379E+01 -1.18954821E-01  3.28733441E-01
  14   14   14     Mg   12  --   3.50578192E+01  1.04164135E+01 -5.20232956E-01  3.31340202E-01
  15   15   15     S    16  --   2.30289100E+02  1.69708482E+01 -6.25846482E+00  7.12328346E+00
  16   16   16     S    16  --   2.17913349E+02  1.79101872E+01 -6.07013276E-01  7.07624076E+00
  17   17   17     Sb   51  --   1.65401699E+02  4.78987657E+01 -6.33017315E-01  1.31574731E+01
  18   18   18     Sb   51  --   1.51766630E+02  5.08493568E+01  7.62463950E+00  1.31260194E+01
  19   19   19     Sb   51  --   1.90274536E+02  4.79861319E+01  4.43440110E-02  1.33726750E+01
  20   20   20     Sb   51  --   1.81215729E+02  4.80977778E+01 -1.47054651E-01  1.33857038E+01
------------------------------------------------------------------------------------------------
  Sum                            2.24397377E+03  3.66829682E+02  4.33661440E-12  1.35999999E+02
```

The error bar is the root of the sum of the squares of the two changes in each element's mean. It covers the settings and the choice between these two functionals, and not the choice of how to divide space.

| Element | First run (e) | Lighter settings (e) | HSE06 (e) | ± |
| --- | --- | --- | --- | --- |
| Mg | +1.678 | +1.677 | +1.671 | 0.006 |
| Sb | +1.715 | +1.714 | +1.740 | 0.026 |
| S | -1.083 | -1.084 | -1.100 | 0.015 |
| O | -1.454 | -1.452 | -1.457 | 0.005 |

Hirshfeld's rule divides space otherwise. It shares the density at each point among the atoms in proportion to their free, neutral densities, and usually gives smaller charges. Here it was applied to the smooth valence density of the first run.

```
* Integrated atomic properties
# Integrable properties 1 to 4
# Id   cp   ncp   Name  Z   mult     Volume            Pop             Lap          electrons
  1    1    1      O    8   --   5.52623394E+01  8.34191839E+00 -2.77725015E+00  6.30746629E+00
  2    2    2      O    8   --   5.48803489E+01  8.45258246E+00 -2.82860862E+00  6.30803576E+00
  3    3    3      O    8   --   5.49476269E+01  8.33747022E+00 -2.80061200E+00  6.30886954E+00
  4    4    4      O    8   --   5.77569720E+01  8.36055705E+00 -2.79006350E+00  6.31992560E+00
  5    5    5      O    8   --   5.69305969E+01  8.35872162E+00 -2.76584648E+00  6.31558425E+00
  6    6    6      O    8   --   5.64115265E+01  8.31628542E+00 -2.81027765E+00  6.28755524E+00
  7    7    7      O    8   --   5.51794419E+01  8.36718147E+00 -2.80480554E+00  6.30391062E+00
  8    8    8      O    8   --   5.56548873E+01  8.38714108E+00 -2.77940925E+00  6.30880890E+00
  9    9    9      O    8   --   5.39026414E+01  8.35378586E+00 -2.78614900E+00  6.31087287E+00
  10   10   10     Mg   12  --   1.02493266E+02  1.16965422E+01  3.58924474E+00  1.73544729E+00
  11   11   11     Mg   12  --   1.05016121E+02  1.18191431E+01  3.15724407E+00  1.73536835E+00
  12   12   12     Mg   12  --   1.11956420E+02  1.15914143E+01  3.36555689E+00  1.71914396E+00
  13   13   13     Mg   12  --   9.18410911E+01  1.16811480E+01  3.56869804E+00  1.76700807E+00
  14   14   14     Mg   12  --   1.09794503E+02  1.17460006E+01  3.15560520E+00  1.74546544E+00
  15   15   15     S    16  --   1.58400713E+02  1.61431841E+01 -1.06880853E+00  6.24525607E+00
  16   16   16     S    16  --   1.58241958E+02  1.62476232E+01 -9.86437575E-01  6.28421620E+00
  17   17   17     Sb   51  --   2.17163083E+02  4.87750411E+01  2.88586087E+00  1.44539820E+01
  18   18   18     Sb   51  --   2.14114134E+02  4.92421207E+01  2.98466002E+00  1.44662787E+01
  19   19   19     Sb   51  --   2.39491558E+02  5.02814293E+01  2.24398346E+00  1.45416969E+01
  20   20   20     Sb   51  --   2.34534538E+02  4.89437909E+01  2.24741501E+00  1.45351080E+01
------------------------------------------------------------------------------------------------
  Sum                            2.24397377E+03  3.63443081E+02  2.31713759E-10  1.36000000E+02
```

critic2 took 22.1 s, reading the grids included, with 16 threads (Intel(R) Xeon(R) Processor).

| Element | Valence | Mean N | Hirshfeld charge (e) | Bader charge (e) |
| --- | --- | --- | --- | --- |
| Mg | 2 | 1.740 | +0.260 | +1.678 |
| Sb | 15 | 14.499 | +0.501 | +1.715 |
| S | 6 | 6.265 | -0.265 | -1.083 |
| O | 6 | 6.308 | -0.308 | -1.454 |

The nominal charges are oxidation states that were assumed with the composition, and not calculated, so they need not be this structure's. Against them the mean Bader charges are Mg +1.68 for +2 (84%), Sb +1.71 for +3 (57%), S -1.08 for -2 (54%) and O -1.45 for -2 (73%).

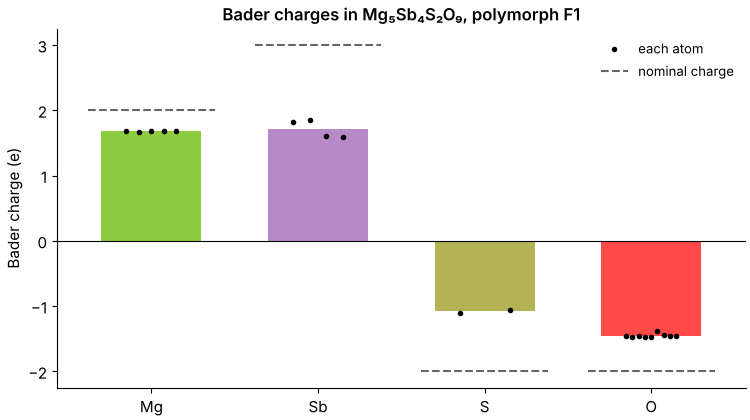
The Bader charge of each atom (dots) and each element's mean (bars), with the assumed nominal charges (dashed).

Neighbours are pairs with no third atom in the sphere that they span, and within 1.2 times either atom's nearest distance, with each distance scaled by the two covalent radii. A contact with under a fifth of the density of the densest one between the same elements is left out, as is one whose line dips twice. Along each pair's straight line the density of all electrons was interpolated, and its least value found. That lies close to the bond critical point of an unbent bond. It is low where closed shells touch, and higher where electrons are shared. Its place divides the distance into two radii.

| Pair | Distance (Å) | In the cell | Least density (e/Å³) | First radius (Å) | Second radius (Å) |
| --- | --- | --- | --- | --- | --- |
| Sb2–O9 | 1.964 | 1 | 0.874 | 1.00 | 0.96 |
| Sb3–O7 | 1.964 | 1 | 0.874 | 1.00 | 0.96 |
| Sb2–O8 | 1.970 | 1 | 0.865 | 1.00 | 0.97 |
| Sb1–O3 | 1.976 | 1 | 0.858 | 1.01 | 0.97 |
| Sb1–O5 | 1.983 | 1 | 0.831 | 1.01 | 0.97 |
| Sb4–O1 | 1.992 | 1 | 0.819 | 1.02 | 0.98 |
| Sb1–O2 | 2.023 | 1 | 0.768 | 1.03 | 0.99 |
| Sb4–O4 | 2.024 | 1 | 0.764 | 1.03 | 0.99 |
| Sb3–O6 | 2.031 | 1 | 0.750 | 1.04 | 1.00 |
| Sb2–O6 | 2.192 | 1 | 0.528 | 1.10 | 1.10 |
| Sb4–S2 | 2.391 | 1 | 0.628 | 1.15 | 1.24 |
| Sb3–S1 | 2.402 | 1 | 0.624 | 1.15 | 1.25 |
| Mg2–O5 | 1.952 | 1 | 0.378 | 0.86 | 1.09 |
| Mg4–O9 | 1.968 | 1 | 0.347 | 0.87 | 1.10 |
| Mg3–O3 | 1.969 | 1 | 0.358 | 0.87 | 1.10 |
| Mg2–O1 | 1.983 | 1 | 0.356 | 0.85 | 1.13 |
| Mg5–O8 | 1.984 | 1 | 0.336 | 0.87 | 1.11 |
| Mg2–O2 | 1.988 | 1 | 0.349 | 0.85 | 1.13 |
| Mg3–O4 | 1.994 | 1 | 0.335 | 0.86 | 1.14 |
| Mg3–O5 | 1.999 | 1 | 0.325 | 0.88 | 1.12 |
| Mg1–O2 | 2.028 | 1 | 0.304 | 0.87 | 1.16 |
| Mg4–O8 | 2.028 | 1 | 0.313 | 0.87 | 1.16 |
| Mg5–O7 | 2.029 | 1 | 0.305 | 0.87 | 1.16 |
| Mg1–O1 | 2.034 | 1 | 0.289 | 0.87 | 1.16 |
| Mg1–O9 | 2.043 | 1 | 0.298 | 0.88 | 1.16 |
| Mg1–O4 | 2.053 | 1 | 0.287 | 0.88 | 1.17 |
| Mg4–O1 | 2.081 | 1 | 0.277 | 0.89 | 1.19 |
| Mg2–O7 | 2.109 | 1 | 0.252 | 0.91 | 1.20 |
| Mg3–O8 | 2.113 | 1 | 0.255 | 0.91 | 1.20 |
| Mg5–O2 | 2.121 | 1 | 0.253 | 0.91 | 1.21 |
| Mg3–O9 | 2.131 | 1 | 0.243 | 0.92 | 1.21 |
| Mg4–O3 | 2.133 | 1 | 0.228 | 0.92 | 1.22 |
| Mg4–O4 | 2.151 | 1 | 0.236 | 0.92 | 1.23 |
| Mg1–O7 | 2.152 | 1 | 0.222 | 0.93 | 1.23 |
| Mg4–O6 | 2.178 | 1 | 0.210 | 0.94 | 1.24 |
| Mg5–O5 | 2.286 | 1 | 0.171 | 0.96 | 1.33 |
| Mg5–O3 | 2.310 | 1 | 0.161 | 0.97 | 1.34 |
| Mg1–O6 | 2.345 | 1 | 0.136 | 0.98 | 1.36 |
| Mg5–S1 | 2.507 | 1 | 0.200 | 0.95 | 1.55 |
| Mg2–S2 | 2.758 | 1 | 0.121 | 1.02 | 1.74 |
| Mg5–Sb1 | 2.851 | 1 | 0.122 | 1.08 | 1.77 |
| Mg3–Mg4 | 2.922 | 1 | 0.117 | 1.75 | 1.17 |

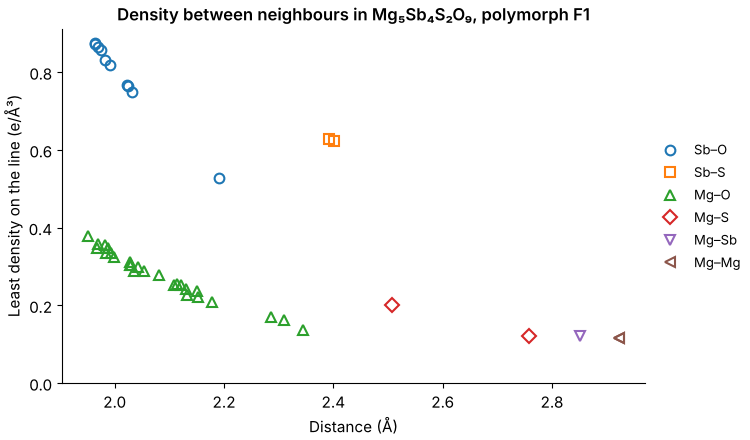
The least electron density on the straight line between each pair of neighbours, against their distance.

This is the density in e/Å³ along the densest contact of each pair of elements, against the share of the way from the first atom to the second.

| Share | Sb–O, 1.96 Å | Sb–S, 2.39 Å | Mg–O, 1.95 Å | Mg–S, 2.51 Å | Mg–Sb, 2.85 Å | Mg–Mg, 2.92 Å |
| --- | --- | --- | --- | --- | --- | --- |
| 0.15 | 37.8 | 28.7 | 19.1 | 9.36 | 5.87 | 5.34 |
| 0.20 | 24.7 | 14.7 | 8.23 | 2.99 | 1.59 | 1.41 |
| 0.25 | 13.4 | 5.88 | 3.39 | 0.977 | 0.469 | 0.414 |
| 0.30 | 6.3 | 2.38 | 1.42 | 0.376 | 0.188 | 0.175 |
| 0.35 | 2.95 | 1.17 | 0.669 | 0.217 | 0.127 | 0.125 |
| 0.40 | 1.55 | 0.765 | 0.416 | 0.204 | 0.125 | 0.118 |
| 0.45 | 1.02 | 0.637 | 0.382 | 0.248 | 0.142 | 0.119 |
| 0.50 | 0.877 | 0.634 | 0.464 | 0.328 | 0.169 | 0.12 |
| 0.55 | 0.926 | 0.693 | 0.642 | 0.446 | 0.212 | 0.119 |
| 0.60 | 1.15 | 0.807 | 0.944 | 0.614 | 0.289 | 0.117 |
| 0.65 | 1.54 | 0.963 | 1.43 | 0.834 | 0.452 | 0.123 |
| 0.70 | 2.18 | 1.15 | 2.18 | 1.09 | 0.911 | 0.174 |
| 0.75 | 3.15 | 1.35 | 3.32 | 1.35 | 2.39 | 0.413 |
| 0.80 | 4.51 | 2.08 | 4.9 | 1.87 | 7.33 | 1.4 |
| 0.85 | 6.22 | 7.44 | 6.89 | 5.89 | 20.4 | 5.33 |

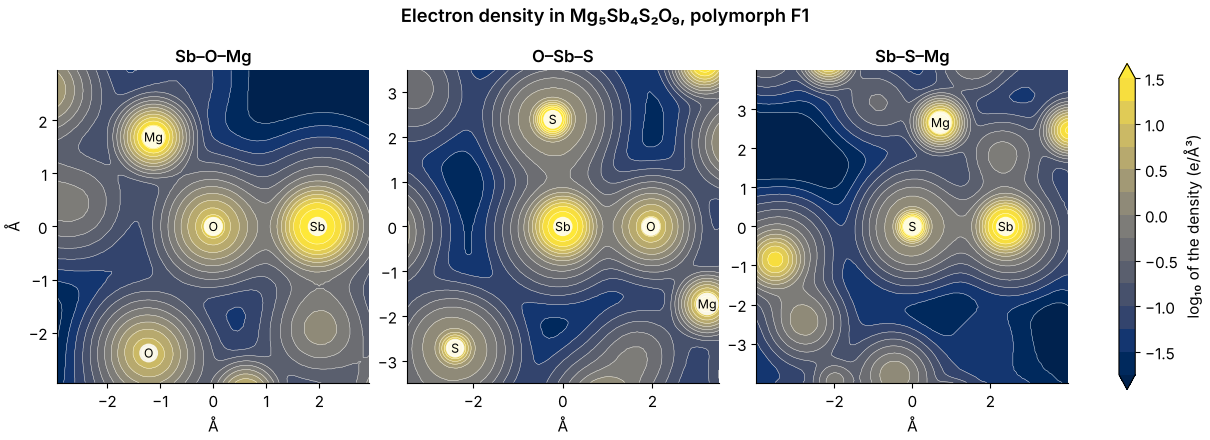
The density of all electrons in planes through Sb–O–Mg, O–Sb–S and Sb–S–Mg, with contours a quarter of a decade apart. Atoms within 0.35 Å of a plane are labelled.

The electron localisation function, ELF, is near 1 where electrons pair, 0.5 in a uniform gas, and near 0 between closed shells. It was found from the smooth valence orbitals on a grid of 32×50×54 points, so it is only qualitative near a nucleus, and means nothing inside the cores. These are its values along the same lines.

| Share | Sb–O | Sb–S | Mg–O | Mg–S | Mg–Sb | Mg–Mg |
| --- | --- | --- | --- | --- | --- | --- |
| 0.25 | 0.04 | 0.14 | 0.12 | 0.25 | 0.02 | 0.02 |
| 0.30 | 0.11 | 0.27 | 0.23 | 0.50 | 0.04 | 0.04 |
| 0.35 | 0.20 | 0.37 | 0.38 | 0.69 | 0.06 | 0.06 |
| 0.40 | 0.28 | 0.42 | 0.56 | 0.80 | 0.07 | 0.07 |
| 0.45 | 0.33 | 0.49 | 0.70 | 0.85 | 0.09 | 0.07 |
| 0.50 | 0.39 | 0.62 | 0.77 | 0.88 | 0.10 | 0.08 |
| 0.55 | 0.51 | 0.74 | 0.81 | 0.90 | 0.12 | 0.08 |
| 0.60 | 0.67 | 0.80 | 0.85 | 0.91 | 0.14 | 0.07 |
| 0.65 | 0.78 | 0.81 | 0.87 | 0.91 | 0.20 | 0.06 |
| 0.70 | 0.81 | 0.78 | 0.87 | 0.89 | 0.25 | 0.04 |
| 0.75 | 0.78 | 0.70 | 0.84 | 0.85 | 0.20 | 0.02 |

| Pair | Mean ELF where the density is least |
| --- | --- |
| Sb–O | 0.38 |
| Sb–S | 0.57 |
| Mg–O | 0.56 |
| Mg–S | 0.57 |
| Mg–Sb | 0.07 |
| Mg–Mg | 0.07 |

Only the outer shell of Mg counts in this ELF, which raises it beside that element even where a bond is ionic. A high value there doesn't show covalent bonding.

Its maxima above 0.6 that lie over 0.45 Å from every nucleus mark bonding pairs, lone pairs, or the closed outer shell of an anion or a cation. One this close to a heavy atom can lie inside its core. In a void with almost no density the function is unreliable. Those over 0.5 Å beyond the nearest atom's covalent radius aren't listed. This is the highest beside each site.

| Nearest site | ELF | Fractional position | Distance (Å) | Next nearest | Its distance (Å) |
| --- | --- | --- | --- | --- | --- |
| S1 | 0.91 | 0.812 0.280 0.148 | 0.81 | Sb4 | 2.61 |
| Sb3 | 0.91 | 0.438 0.560 0.093 | 1.47 | O7 | 2.85 |
| S2 | 0.90 | 0.500 0.880 0.056 | 0.87 | Sb4 | 2.80 |
| Sb1 | 0.89 | 0.812 0.540 0.963 | 1.45 | O5 | 2.90 |
| O6 | 0.88 | 0.062 0.760 0.370 | 0.60 | Mg1 | 1.86 |
| O8 | 0.87 | 0.406 0.220 0.370 | 0.61 | Mg5 | 1.52 |
| O5 | 0.87 | 0.406 0.540 0.685 | 0.64 | Mg2 | 1.35 |
| O7 | 0.87 | 0.625 0.680 0.444 | 0.67 | Mg1 | 1.53 |
| O9 | 0.87 | 0.719 0.000 0.407 | 0.63 | Mg4 | 1.47 |
| O4 | 0.87 | 0.188 0.120 0.685 | 0.64 | Mg3 | 1.47 |
| O2 | 0.87 | 0.875 0.560 0.574 | 0.63 | Mg5 | 1.50 |
| O3 | 0.87 | 0.938 0.300 0.630 | 0.68 | Mg3 | 1.34 |
| O1 | 0.87 | 0.750 0.920 0.667 | 0.66 | Mg1 | 1.48 |
| Sb4 | 0.85 | 0.531 0.280 0.944 | 1.45 | O4 | 2.54 |
| Sb2 | 0.82 | 0.906 0.860 0.074 | 1.40 | S2 | 2.75 |

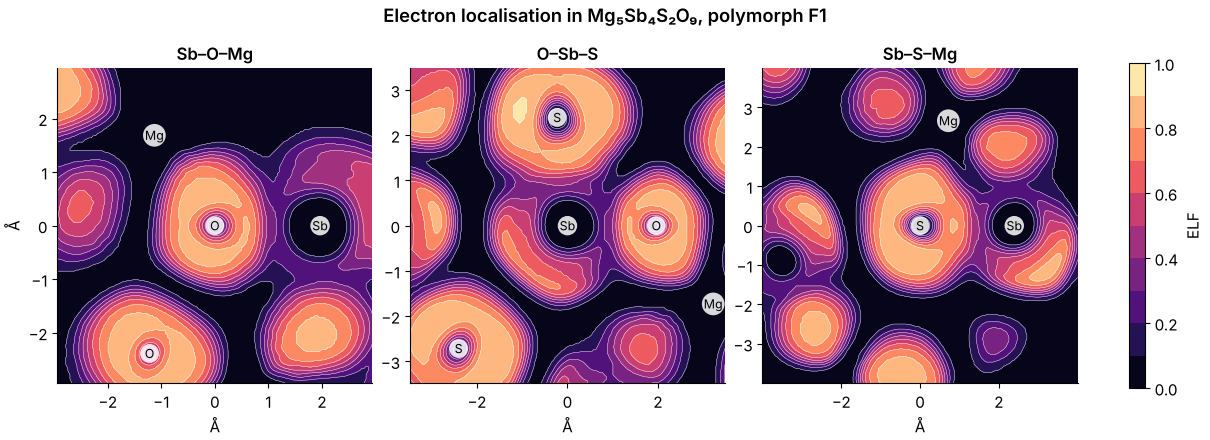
The electron localisation function of the valence electrons in planes through Sb–O–Mg, O–Sb–S and Sb–S–Mg. Atoms within 0.35 Å of a plane are labelled, and values inside their cores mean nothing. Any specks or ragged edges where the density is low are numerical noise.

VASP averages an electron's electrostatic energy in the smooth density over a small sphere round each nucleus. Between atoms of one element, a lower energy tends to bind the core electrons more tightly. It isn't a core level, which also feels exchange and correlation, and the true shape of the atom's own shells inside its sphere. So calculated core levels can split by more or less. These are VASP's values in eV, with the atoms in order of atomic number.

```
 average (electrostatic) potential at core
       1-120.0764       2-120.3702       3-120.2135       4-119.9947       5-120.3018
       6-120.9594       7-120.3888       8-120.2872       9-120.1042      10 -39.4671
      11 -39.6984      12 -39.4816      13 -39.4018      14 -39.8827      15-140.0680
      16-139.9161      17 -89.2648      18 -89.1746      19 -89.2069      20 -88.9323
```

| Site | Energy at the core (eV) | Below the element's mean (eV) | Madelung potential of the Bader charges (V) | Of the nominal charges (V) |
| --- | --- | --- | --- | --- |
| Mg1 | -39.467 | -0.12 | -22.50 | -30.19 |
| Mg2 | -39.698 | +0.11 | -20.56 | -27.58 |
| Mg3 | -39.482 | -0.10 | -21.46 | -28.73 |
| Mg4 | -39.402 | -0.18 | -22.40 | -29.91 |
| Mg5 | -39.883 | +0.30 | -20.73 | -28.39 |
| Sb1 | -89.265 | +0.12 | -17.12 | -26.69 |
| Sb2 | -89.175 | +0.03 | -18.46 | -29.03 |
| Sb3 | -89.207 | +0.06 | -15.34 | -26.30 |
| Sb4 | -88.932 | -0.21 | -15.31 | -26.22 |
| S1 | -140.068 | +0.08 | +9.40 | +16.52 |
| S2 | -139.916 | -0.08 | +10.05 | +19.03 |
| O1 | -120.076 | -0.22 | +15.38 | +20.22 |
| O2 | -120.370 | +0.07 | +16.23 | +20.02 |
| O3 | -120.213 | -0.09 | +15.67 | +20.59 |
| O4 | -119.995 | -0.30 | +15.49 | +20.61 |
| O5 | -120.302 | 0.00 | +16.76 | +21.63 |
| O6 | -120.959 | +0.66 | +14.08 | +20.78 |
| O7 | -120.389 | +0.09 | +15.12 | +19.77 |
| O8 | -120.287 | -0.01 | +15.67 | +19.37 |
| O9 | -120.104 | -0.20 | +15.24 | +19.14 |

The Madelung potentials are Ewald sums over point charges at the other nuclei. A higher one binds electrons more tightly, but it leaves out the atom's own charge and the shapes of its neighbours, so it need not follow small shifts. Their energy, E = ½ Σ qV, is -12.97 eV per atom with the Bader charges and -26.24 with the nominal ones.

## Thermal expansion and heat capacity of polymorph F1

The phonons here are calculated in the learned interatomic potential that was used for the structure search.

A harmonic crystal doesn't expand. A real one does because its frequencies change with strain, so that straining it can lower the phonons' free energy at the cost of some elastic energy. Two routes are taken. The first expands to first order about the static structure, which gives every direction. The second finds the least of the free energy over several volumes, which also gives the bulk modulus against temperature, but it keeps the static shape of the cell at each volume. Neither includes the change of frequency that the phonons' own amplitudes bring.

Polymorph F1's values are those of ordering F1-1 (P1, 20 atoms) alone. It stands for 100% of the weight at 300 K, which is its own and that of any other orderings that weren't calculated and are assigned to it. It is periodic, so disorder among the sites isn't included.

### Polymorph F1

The ordering (P1, 20 atoms) was taken from DFT and relaxed again in the learned potential, since phonons need a structure at rest in the forces that are used. Its volume went from 16.626 to 16.794 Å³ per atom, a change of 1.0%, and the furthest that an atom moved within the cell was 0.094 Å. The conventional cell is then a = 5.222, b = 8.115 and c = 8.893 Å, with α = 107.3°, β = 94.1° and γ = 108.3°.

The force constants come from moving each of the 20 atoms of the primitive cell by ±0.02 Å along three axes, in a supercell of 2120 atoms. On a mesh of 12×8×8 wave vectors, which avoids Γ, the frequencies reach 23.40 THz and average 10.08 THz. The lowest is 0.04 THz, so none on this mesh is imaginary.

The softest interpolated modes were calculated again in supercells that hold their wave vectors, which are given in the conventional cell's reciprocal axes.

| q | Atoms in the supercell | Lowest mode as interpolated (THz) | Calculated directly (THz) |
| --- | --- | --- | --- |
| (−1/35, −2/35, −2/35) | 700 | 0.09i | 0.27 |
| (0, 1/8, 0) | 160 | 0.27i | 0.26 |

The mesh's modes are spread as follows, per atom of the crystal. Each mode is divided among the elements by their shares of its kinetic energy.

| Frequency (THz) | All | O | Mg | S | Sb |
| --- | --- | --- | --- | --- | --- |
| 0.00 to 0.78 | 0.0120 | 0.0020 | 0.0017 | 0.0009 | 0.0074 |
| 0.78 to 1.56 | 0.0663 | 0.0094 | 0.0085 | 0.0050 | 0.0434 |
| 1.56 to 2.34 | 0.1355 | 0.0126 | 0.0101 | 0.0155 | 0.0973 |
| 2.34 to 3.12 | 0.1457 | 0.0141 | 0.0104 | 0.0191 | 0.1021 |
| 3.12 to 3.90 | 0.1953 | 0.0189 | 0.0133 | 0.0618 | 0.1013 |
| 3.90 to 4.68 | 0.1504 | 0.0195 | 0.0159 | 0.0424 | 0.0726 |
| 4.68 to 5.46 | 0.1362 | 0.0297 | 0.0264 | 0.0341 | 0.0460 |
| 5.46 to 6.24 | 0.1052 | 0.0446 | 0.0344 | 0.0106 | 0.0155 |
| 6.24 to 7.02 | 0.1115 | 0.0366 | 0.0556 | 0.0063 | 0.0130 |
| 7.02 to 7.80 | 0.1072 | 0.0433 | 0.0499 | 0.0050 | 0.0090 |
| 7.80 to 8.58 | 0.1400 | 0.0606 | 0.0623 | 0.0093 | 0.0078 |
| 8.58 to 9.36 | 0.1214 | 0.0507 | 0.0613 | 0.0047 | 0.0048 |
| 9.36 to 10.14 | 0.1612 | 0.0667 | 0.0775 | 0.0094 | 0.0075 |
| 10.14 to 10.92 | 0.1827 | 0.0677 | 0.0600 | 0.0383 | 0.0167 |
| 10.92 to 11.70 | 0.1454 | 0.0650 | 0.0435 | 0.0225 | 0.0144 |
| 11.70 to 12.48 | 0.1262 | 0.0695 | 0.0422 | 0.0073 | 0.0072 |
| 12.48 to 13.26 | 0.1042 | 0.0670 | 0.0303 | 0.0028 | 0.0041 |
| 13.26 to 14.04 | 0.1311 | 0.0781 | 0.0460 | 0.0020 | 0.0050 |
| 14.04 to 14.82 | 0.0801 | 0.0474 | 0.0299 | 0.0009 | 0.0019 |
| 14.82 to 15.60 | 0.0710 | 0.0477 | 0.0212 | 0.0006 | 0.0015 |
| 15.60 to 16.38 | 0.0716 | 0.0511 | 0.0187 | 0.0003 | 0.0014 |
| 16.38 to 17.16 | 0.0500 | 0.0385 | 0.0100 | 0.0001 | 0.0014 |
| 17.16 to 17.94 | 0.0500 | 0.0440 | 0.0041 | 0.0002 | 0.0018 |
| 17.94 to 18.72 | 0.0529 | 0.0477 | 0.0033 | 0.0001 | 0.0018 |
| 18.72 to 19.50 | 0.0587 | 0.0535 | 0.0025 | 0.0002 | 0.0026 |
| 19.50 to 20.28 | 0.0572 | 0.0516 | 0.0027 | 0.0003 | 0.0026 |
| 20.28 to 21.06 | 0.0728 | 0.0667 | 0.0025 | 0.0003 | 0.0033 |
| 21.06 to 21.84 | 0.0823 | 0.0754 | 0.0033 | 0.0001 | 0.0034 |
| 21.84 to 22.62 | 0.0259 | 0.0236 | 0.0011 | 0.0000 | 0.0012 |
| 22.62 to 23.40 | 0.0503 | 0.0470 | 0.0012 | 0.0000 | 0.0020 |

#### Heat capacity and entropy

With x = hν/kT, a mode adds k·x²eˣ/(eˣ − 1)² to the heat capacity, k[x/(eˣ − 1) − ln(1 − e⁻ˣ)] to the entropy, and hν/2 + kT ln(1 − e⁻ˣ) to the free energy. These are averaged over the mesh, and given per atom. The mean square frequency is 135.98 THz², which corresponds to a Debye temperature of (h/k)·√(5⟨ν²⟩/3) = 722 K.

| T (K) | Free energy (meV) | Energy (meV) | Entropy (k) | Cv (k) | Cv (J/(g K)) |
| --- | --- | --- | --- | --- | --- |
| 0 | 62.53 | 62.53 | 0.0000 | 0.0000 | 0.0000 |
| 30 | 62.46 | 62.69 | 0.0878 | 0.1913 | 0.0390 |
| 40 | 62.35 | 62.91 | 0.1596 | 0.3144 | 0.0640 |
| 50 | 62.18 | 63.23 | 0.2431 | 0.4387 | 0.0893 |
| 75 | 61.41 | 64.50 | 0.4783 | 0.7392 | 0.1505 |
| 100 | 60.11 | 66.40 | 0.7304 | 1.0246 | 0.2086 |
| 125 | 58.26 | 68.90 | 0.9878 | 1.2875 | 0.2622 |
| 150 | 55.85 | 71.93 | 1.2437 | 1.5209 | 0.3097 |
| 200 | 49.42 | 79.33 | 1.7353 | 1.8953 | 0.3859 |
| 250 | 40.96 | 88.11 | 2.1888 | 2.1636 | 0.4406 |
| 300 | 30.62 | 97.87 | 2.6011 | 2.3543 | 0.4794 |
| 350 | 18.60 | 108.32 | 2.9748 | 2.4910 | 0.5072 |
| 400 | 5.04 | 119.28 | 3.3143 | 2.5909 | 0.5275 |
| 450 | −9.92 | 130.61 | 3.6240 | 2.6652 | 0.5427 |
| 500 | −26.16 | 142.22 | 3.9078 | 2.7217 | 0.5542 |
| 600 | −62.06 | 166.04 | 4.4115 | 2.7999 | 0.5701 |
| 700 | −101.99 | 190.40 | 4.8472 | 2.8497 | 0.5803 |
| 800 | −145.44 | 215.11 | 5.2300 | 2.8833 | 0.5871 |
| 900 | −192.01 | 240.06 | 5.5711 | 2.9068 | 0.5919 |
| 1000 | −241.36 | 265.19 | 5.8783 | 2.9240 | 0.5954 |

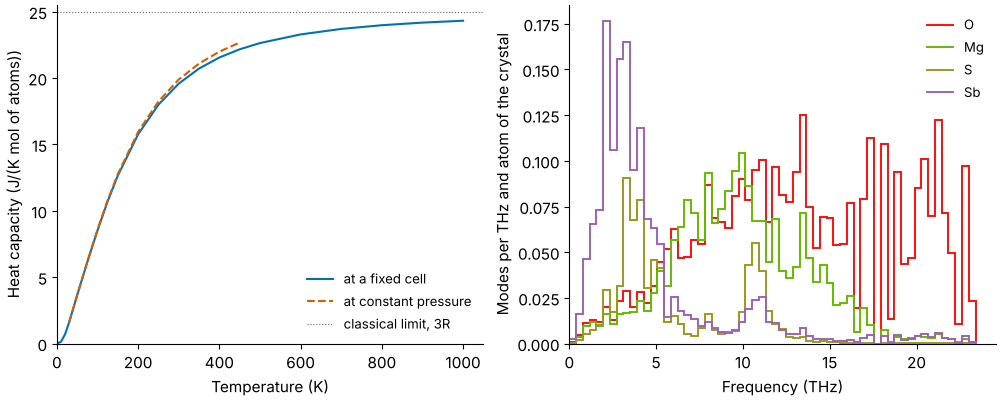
The lattice's heat capacity in F1 (left), and the density of the phonons from which it comes, divided among the elements by their shares of each mode's kinetic energy (right). The curve at constant pressure ends before the strain from warming passes 1.7% in the mean or 3% in one direction.

#### Stiffness

The cell was strained by ±0.6% in each of the six Voigt directions, with shears as engineering strains, and its atoms were relaxed each time. x, y and z are the Cartesian axes in which the conventional cell's unit vectors are a = (1.000, 0.000, 0.000), b = (−0.315, 0.949, 0.001), c = (−0.071, −0.337, 0.939). Stresses are in GPa, and positive in tension.

| Strain | xx | yy | zz | yz | xz | xy | Energy (meV/atom) | Largest shift (Å) |
| --- | --- | --- | --- | --- | --- | --- | --- | --- |
| +xx | 0.669 | 0.173 | 0.082 | 0.010 | 0.008 | −0.007 | 0.212 | 0.013 |
| −xx | −0.688 | −0.183 | −0.089 | −0.011 | −0.009 | 0.008 | 0.216 | 0.014 |
| +yy | 0.175 | 0.664 | 0.041 | −0.006 | 0.005 | 0.031 | 0.210 | 0.013 |
| −yy | −0.178 | −0.685 | −0.043 | 0.006 | −0.006 | −0.035 | 0.216 | 0.013 |
| +zz | 0.081 | 0.041 | 0.168 | −0.021 | 0.029 | 0.015 | 0.056 | 0.018 |
| −zz | −0.093 | −0.048 | −0.188 | 0.023 | −0.028 | −0.014 | 0.057 | 0.017 |
| +yz | 0.010 | −0.006 | −0.024 | 0.052 | 0.012 | −0.008 | 0.016 | 0.015 |
| −yz | −0.011 | 0.004 | 0.020 | −0.052 | −0.013 | 0.006 | 0.017 | 0.015 |
| +xz | 0.008 | 0.005 | 0.029 | 0.012 | 0.064 | −0.002 | 0.020 | 0.014 |
| −xz | −0.008 | −0.007 | −0.032 | −0.013 | −0.064 | 0.001 | 0.020 | 0.014 |
| +xy | −0.011 | 0.027 | 0.014 | −0.008 | −0.003 | 0.241 | 0.075 | 0.006 |
| −xy | 0.005 | −0.031 | −0.015 | 0.006 | 0.001 | −0.240 | 0.078 | 0.006 |

Each column of the stiffness is the difference between two such stresses over 0.012. So C₁₁ = (0.669 − (−0.688))/0.012 = 113.1 GPa. Making the matrix symmetric and giving it the relaxed structure's symmetry changes no entry by more than 0.4 GPa.

| C (GPa) | xx | yy | zz | yz | xz | xy |
| --- | --- | --- | --- | --- | --- | --- |
| xx | 113.1 | 29.5 | 14.4 | 1.8 | 1.4 | −1.3 |
| yy | 29.5 | 112.4 | 7.3 | −0.9 | 1.0 | 5.2 |
| zz | 14.4 | 7.3 | 29.7 | −3.7 | 4.9 | 2.5 |
| yz | 1.8 | −0.9 | −3.7 | 8.7 | 2.1 | −1.2 |
| xz | 1.4 | 1.0 | 4.9 | 2.1 | 10.7 | −0.3 |
| xy | −1.3 | 5.2 | 2.5 | −1.2 | −0.3 | 40.1 |

Its least eigenvalue is 5.8 GPa, so it resists every strain. Its inverse is the compliance S, and one over the sum of S's upper left nine entries is the static bulk modulus under even pressure, 21.6 GPa.

#### Grüneisen parameters

The force constants were calculated again in each of the twelve strained cells. A mode with eigenvector e and angular frequency ω then has γᵢ = −⟨e|∂D/∂εᵢ|e⟩/(2ω²) = −∂ln ω/∂εᵢ, where D is the dynamical matrix, and its volume parameter is the mean of γ along x, y and z. The optical modes at Γ are these. Modes within 0.005 THz share their mean. No separate long-range electric term is added to the phonons, so the splitting of longitudinal from transverse optical modes is missing at Γ and rough near it.

| Mode | THz | Mostly | γ xx | γ yy | γ zz | γ volume |
| --- | --- | --- | --- | --- | --- | --- |
| 4 | 2.02 | Sb 65% | 2.01 | −0.75 | 1.43 | 0.90 |
| 5 | 2.26 | Sb 73% | 1.36 | 1.70 | 0.78 | 1.28 |
| 6 | 2.58 | Sb 77% | −0.40 | −0.53 | −0.31 | −0.41 |
| 7 | 2.89 | Sb 60% | 0.46 | 0.27 | 1.59 | 0.77 |
| 8 | 3.06 | Sb 80% | 0.13 | 0.23 | 0.46 | 0.27 |
| 9 | 3.26 | S 56% | 0.03 | −1.29 | 1.53 | 0.09 |
| 10 | 3.42 | Sb 42% | 1.72 | 0.11 | 2.45 | 1.43 |
| 11 | 3.77 | Sb 69% | 1.27 | 1.59 | 0.71 | 1.19 |
| 12 | 4.12 | Sb 53% | 1.21 | 0.16 | 1.69 | 1.02 |
| 13 | 4.29 | Sb 43% | 0.48 | −0.68 | 0.98 | 0.26 |
| 14 | 4.37 | Sb 48% | 0.55 | −0.14 | 0.86 | 0.42 |
| 15 | 4.71 | O 29% | 1.37 | 0.83 | 1.41 | 1.20 |
| 16 | 4.96 | Sb 37% | 1.73 | 0.37 | 1.22 | 1.11 |
| 17 | 5.32 | Sb 35% | 0.82 | 0.50 | 0.49 | 0.60 |
| 18 | 5.88 | Sb 37% | −0.12 | −0.26 | 0.46 | 0.02 |
| 19 | 6.18 | O 45% | 0.75 | 0.44 | 0.18 | 0.46 |
| 20 | 6.40 | Mg 52% | 1.18 | 0.66 | 0.25 | 0.70 |
| 21 | 7.03 | Mg 41% | 1.05 | 1.54 | 0.23 | 0.94 |
| 22 | 7.25 | Mg 46% | 0.26 | −0.17 | 0.37 | 0.16 |
| 23 | 7.80 | Mg 61% | 1.63 | 0.62 | 0.08 | 0.78 |
| 24 | 7.93 | O 45% | 1.60 | 0.54 | −0.13 | 0.67 |
| 25 | 8.06 | Mg 50% | 0.41 | 0.07 | 0.45 | 0.31 |
| 26 | 8.24 | O 55% | 0.55 | 0.28 | 0.21 | 0.35 |
| 27 | 8.56 | Mg 63% | 0.96 | 0.90 | 0.23 | 0.69 |
| 28 | 8.91 | Mg 56% | 0.50 | 0.39 | 0.40 | 0.43 |
| 29 | 9.12 | O 53% | 0.90 | 0.81 | 0.33 | 0.68 |
| 30 | 9.64 | O 49% | 0.92 | 0.90 | −0.12 | 0.56 |
| 31 | 10.03 | Mg 56% | 0.81 | 1.31 | 0.01 | 0.71 |
| 32 | 10.15 | O 40% | 0.83 | 0.76 | 0.16 | 0.58 |
| 33 | 10.30 | Mg 54% | 0.87 | 1.01 | 0.06 | 0.65 |
| 34 | 10.52 | S 40% | 0.24 | 0.17 | −0.02 | 0.13 |
| 35 | 10.66 | O 59% | 0.67 | 0.43 | 0.04 | 0.38 |
| 36 | 10.91 | O 47% | 0.73 | 0.53 | −0.02 | 0.41 |
| 37 | 10.99 | O 41% | 0.31 | 0.34 | 0.07 | 0.24 |
| 38 | 11.41 | O 39% | 0.46 | 0.73 | 0.07 | 0.42 |
| 39 | 11.89 | Mg 65% | 0.71 | 0.97 | 0.24 | 0.64 |
| 40 | 11.99 | O 56% | 0.43 | 1.10 | −0.03 | 0.50 |
| 41 | 12.31 | O 66% | 0.92 | 0.87 | 0.01 | 0.60 |
| 42 | 12.85 | O 57% | 1.45 | 0.95 | −0.01 | 0.80 |
| 43 | 13.17 | O 68% | 0.87 | 1.02 | 0.26 | 0.72 |
| 44 | 13.35 | O 61% | 0.68 | 0.82 | 0.12 | 0.54 |
| 45 | 13.60 | O 60% | 0.56 | 1.09 | 0.16 | 0.60 |
| 46 | 13.87 | O 66% | 0.81 | 0.92 | −0.09 | 0.55 |
| 47 | 14.35 | O 65% | 1.27 | 0.88 | 0.04 | 0.73 |
| 48 | 14.83 | O 62% | 0.83 | 0.51 | 0.22 | 0.52 |
| 49 | 15.41 | O 71% | 1.17 | 1.57 | −0.04 | 0.90 |
| 50 | 15.72 | O 66% | 1.69 | 1.85 | −0.15 | 1.13 |
| 51 | 16.87 | O 75% | 1.35 | 1.25 | −0.01 | 0.86 |
| 52 | 17.25 | O 89% | 0.67 | 0.80 | 0.15 | 0.54 |
| 53 | 18.02 | O 92% | 0.58 | 0.94 | 0.18 | 0.57 |
| 54 | 18.62 | O 91% | 0.57 | 0.71 | 0.11 | 0.46 |
| 55 | 19.00 | O 92% | 0.75 | 0.72 | 0.02 | 0.50 |
| 56 | 19.84 | O 93% | 0.83 | 0.43 | 0.09 | 0.45 |
| 57 | 20.72 | O 93% | 0.74 | 0.51 | −0.02 | 0.41 |
| 58 | 21.22 | O 93% | 0.73 | 0.37 | 0.11 | 0.41 |
| 59 | 21.56 | O 93% | 0.51 | 0.62 | −0.06 | 0.35 |
| 60 | 22.99 | O 94% | 0.95 | 0.25 | −0.07 | 0.38 |

Over the whole mesh, with the branches numbered by frequency at each wave vector:

| Branch | Range (THz) | Mean γ | Its standard deviation | Heat capacity at 300 K (k) | Mostly |
| --- | --- | --- | --- | --- | --- |
| 1 | 0.04 to 1.63 | 0.72 | 1.48 | 0.995 | Sb 65% |
| 2 | 0.29 to 2.07 | 0.47 | 0.70 | 0.995 | Sb 69% |
| 3 | 0.47 to 2.29 | 0.62 | 0.70 | 0.992 | Sb 71% |
| 4 | 1.84 to 2.40 | 0.81 | 0.24 | 0.990 | Sb 70% |
| 5 | 2.17 to 2.57 | 0.79 | 0.25 | 0.988 | Sb 75% |
| 6 | 2.43 to 2.95 | 0.32 | 0.34 | 0.984 | Sb 70% |
| 7 | 2.79 to 3.18 | 0.54 | 0.31 | 0.981 | Sb 67% |
| 8 | 2.96 to 3.38 | 0.81 | 0.32 | 0.979 | Sb 64% |
| 9 | 3.18 to 3.47 | 0.86 | 0.37 | 0.977 | Sb 49% |
| 10 | 3.40 to 3.67 | 1.02 | 0.49 | 0.974 | Sb 49% |
| 11 | 3.55 to 3.91 | 1.01 | 0.34 | 0.970 | Sb 49% |
| 12 | 3.80 to 4.12 | 1.23 | 0.40 | 0.967 | Sb 47% |
| 13 | 4.07 to 4.31 | 0.61 | 0.22 | 0.964 | Sb 48% |
| 14 | 4.20 to 4.65 | 0.67 | 0.33 | 0.959 | Sb 50% |
| 15 | 4.61 to 4.89 | 0.63 | 0.32 | 0.953 | Sb 41% |
| 16 | 4.95 to 5.26 | 0.67 | 0.18 | 0.947 | Sb 32% |
| 17 | 5.20 to 5.58 | 0.69 | 0.21 | 0.941 | O 30% |
| 18 | 5.67 to 6.02 | 0.71 | 0.33 | 0.931 | O 43% |
| 19 | 6.00 to 6.37 | 0.40 | 0.21 | 0.924 | O 40% |
| 20 | 6.34 to 6.63 | 0.59 | 0.21 | 0.915 | Mg 46% |
| 21 | 6.58 to 7.03 | 0.61 | 0.20 | 0.907 | Mg 53% |
| 22 | 6.93 to 7.34 | 0.40 | 0.14 | 0.898 | Mg 52% |
| 23 | 7.20 to 7.85 | 0.50 | 0.14 | 0.888 | Mg 44% |
| 24 | 7.64 to 7.97 | 0.32 | 0.22 | 0.879 | Mg 44% |
| 25 | 7.84 to 8.26 | 0.44 | 0.19 | 0.872 | Mg 45% |
| 26 | 8.24 to 8.54 | 0.55 | 0.14 | 0.863 | O 46% |
| 27 | 8.53 to 8.85 | 0.65 | 0.10 | 0.853 | Mg 47% |
| 28 | 8.82 to 9.27 | 0.67 | 0.10 | 0.843 | Mg 54% |
| 29 | 9.15 to 9.52 | 0.68 | 0.12 | 0.833 | Mg 52% |
| 30 | 9.44 to 9.72 | 0.62 | 0.11 | 0.825 | Mg 48% |
| 31 | 9.74 to 10.10 | 0.67 | 0.09 | 0.816 | Mg 46% |
| 32 | 9.91 to 10.25 | 0.63 | 0.09 | 0.809 | Mg 49% |
| 33 | 10.09 to 10.58 | 0.40 | 0.14 | 0.800 | Mg 35% |
| 34 | 10.33 to 10.84 | 0.38 | 0.15 | 0.793 | O 39% |
| 35 | 10.46 to 10.97 | 0.36 | 0.10 | 0.787 | O 38% |
| 36 | 10.67 to 11.19 | 0.35 | 0.10 | 0.780 | O 45% |
| 37 | 10.86 to 11.50 | 0.37 | 0.10 | 0.773 | O 41% |
| 38 | 11.05 to 11.75 | 0.41 | 0.11 | 0.764 | O 45% |
| 39 | 11.37 to 12.04 | 0.59 | 0.09 | 0.751 | O 51% |
| 40 | 11.69 to 12.31 | 0.57 | 0.08 | 0.742 | O 54% |
| 41 | 12.05 to 12.67 | 0.61 | 0.08 | 0.730 | O 60% |
| 42 | 12.36 to 13.10 | 0.68 | 0.07 | 0.716 | O 64% |
| 43 | 12.93 to 13.37 | 0.71 | 0.08 | 0.701 | O 66% |
| 44 | 13.20 to 13.59 | 0.66 | 0.06 | 0.691 | O 62% |
| 45 | 13.55 to 13.75 | 0.63 | 0.06 | 0.682 | O 54% |
| 46 | 13.85 to 14.26 | 0.65 | 0.08 | 0.667 | O 62% |
| 47 | 14.34 to 14.85 | 0.68 | 0.06 | 0.650 | O 59% |
| 48 | 14.71 to 15.26 | 0.73 | 0.10 | 0.632 | O 64% |
| 49 | 15.40 to 15.73 | 0.82 | 0.06 | 0.611 | O 70% |
| 50 | 15.74 to 16.36 | 0.91 | 0.06 | 0.592 | O 72% |
| 51 | 16.59 to 17.31 | 0.85 | 0.05 | 0.561 | O 75% |
| 52 | 17.09 to 17.51 | 0.51 | 0.04 | 0.549 | O 90% |
| 53 | 18.01 to 18.42 | 0.53 | 0.03 | 0.516 | O 90% |
| 54 | 18.66 to 19.26 | 0.52 | 0.04 | 0.490 | O 92% |
| 55 | 19.04 to 20.15 | 0.44 | 0.03 | 0.463 | O 90% |
| 56 | 19.92 to 20.63 | 0.43 | 0.02 | 0.443 | O 92% |
| 57 | 20.48 to 21.23 | 0.41 | 0.02 | 0.427 | O 92% |
| 58 | 21.23 to 21.64 | 0.41 | 0.02 | 0.410 | O 91% |
| 59 | 21.59 to 22.67 | 0.36 | 0.02 | 0.392 | O 91% |
| 60 | 22.81 to 23.40 | 0.36 | 0.01 | 0.361 | O 93% |

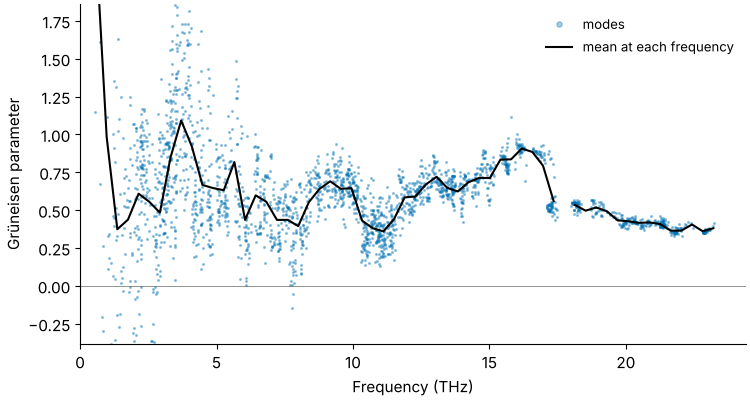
The volume Grüneisen parameters of 2,500 modes of F1 picked at random from the mesh, of which 26 lie outside the plot. A positive one softens as the crystal swells. Modes with a negative one hold 2.2% of the heat capacity at 300 K.

#### Expansion to first order

Warming at a fixed cell builds up a thermal pressure, positive in compression, whose slope with temperature is Σ c·γᵢ/V over the modes, where c is a mode's heat capacity. Letting the cell yield turns that into α = S·Σ c·γ/V. At 300 K, Cv = 2.3543 k per atom and V = 16.794 Å³ per atom, so Cv/V = 1.9354 MPa/K.

| Direction | γ, weighted by heat capacity | Thermal pressure's slope (MPa/K) | α (10⁻⁶/K) |
| --- | --- | --- | --- |
| xx | 0.804 | 1.557 | 7.18 |
| yy | 0.565 | 1.094 | 5.97 |
| zz | 0.483 | 0.935 | 43.43 |
| yz | −0.038 | −0.074 | 28.40 |
| xz | −0.296 | −0.572 | −80.23 |
| xy | 0.060 | 0.117 | −0.06 |

The first three add up to a volume coefficient of 56.6×10⁻⁶/K, and the shears are engineering strains. The tensor's principal values are −21.0, 6.1, 71.5×10⁻⁶/K. Zero-point motion alone swells the static cell by 0.87% in volume. The heat capacity at constant pressure adds T·V·α·C·α, which is 0.0373 k per atom at 300 K.

| T (K) | γ = αBV/Cv | α along a (10⁻⁶/K) | along b | along c | α volume | Volume over the static one (%) | Cp (J/(K mol of atoms)) |
| --- | --- | --- | --- | --- | --- | --- | --- |
| 30 | 1.571 | −0.10 | −0.11 | 9.99 | 11.42 | 0.883 | 1.593 |
| 40 | 1.434 | −0.04 | −0.02 | 14.58 | 17.13 | 0.897 | 2.620 |
| 50 | 1.353 | 0.05 | 0.12 | 18.73 | 22.56 | 0.917 | 3.659 |
| 75 | 1.169 | 0.61 | 0.61 | 26.01 | 32.85 | 0.987 | 6.181 |
| 100 | 1.012 | 1.50 | 1.26 | 29.97 | 39.42 | 1.078 | 8.581 |
| 125 | 0.897 | 2.50 | 2.03 | 32.16 | 43.92 | 1.183 | 10.795 |
| 150 | 0.817 | 3.47 | 2.82 | 33.42 | 47.22 | 1.297 | 12.765 |
| 200 | 0.718 | 5.11 | 4.25 | 34.64 | 51.76 | 1.545 | 15.939 |
| 250 | 0.665 | 6.34 | 5.35 | 35.14 | 54.65 | 1.812 | 18.234 |
| 300 | 0.632 | 7.22 | 6.16 | 35.37 | 56.58 | 2.090 | 19.884 |
| 350 | 0.612 | 7.86 | 6.74 | 35.47 | 57.92 | 2.376 | 21.087 |
| 400 | 0.598 | 8.33 | 7.17 | 35.53 | 58.87 | 2.669 | 21.982 |
| 450 | 0.588 | 8.68 | 7.49 | 35.56 | 59.57 | 2.965 | 22.666 |

Under 30 K the mesh is too coarse for the few modes that count. By 500 K the strain from warming has passed 1.7% in the mean or 3% in one direction, and a theory of first order gives no value.

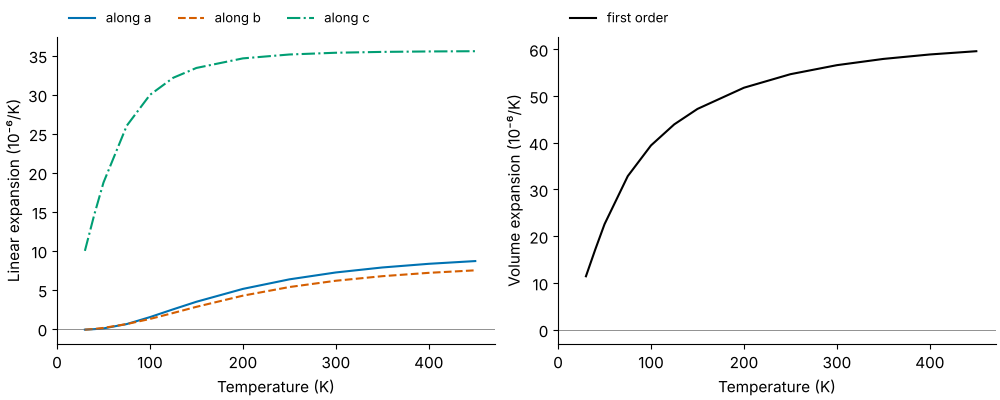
The coefficients of thermal expansion of F1, along the conventional cell's axes to first order (left) and of its volume (right). The first-order curves end before the strain from warming passes 1.7% in the mean or 3% in one direction.

#### The quasi-harmonic approximation over volume

At each of these volumes the cell's shape and the atoms were relaxed in the static potential, and the phonons were calculated again. Energies are in meV per atom, the static one being measured from the static minimum.

| Change (%) | Volume (Å³/atom) | Static energy | Static pressure (GPa) | Lowest mode (THz) | Mean (THz) | Phonons' free energy at 0 K | 300 K | 600 K | 900 K | In the fit |
| --- | --- | --- | --- | --- | --- | --- | --- | --- | --- | --- |
| −3.5 | 16.207 | 1.54 | 0.867 | 0.14 | 10.179 | 63.15 | 31.88 | −59.80 | −188.70 | no |
| −2.0 | 16.458 | 0.49 | 0.471 | 0.12 | 10.134 | 62.87 | 31.29 | −60.86 | −190.26 | no |
| −1.0 | 16.626 | 0.12 | 0.240 | 0.06 | 10.107 | 62.70 | 30.96 | −61.46 | −191.14 | no |
| 0.0 | 16.794 | 0.00 | 0.000 | 0.07 | 10.080 | 62.53 | 30.64 | −62.02 | −191.96 | no |
| 1.0 | 16.962 | 0.11 | −0.203 | 0.08i | 10.054 | 62.37 | 30.27 | −62.70 | −192.96 | no |
| 2.0 | 17.130 | 0.42 | −0.392 | 0.09i | 10.030 | 62.22 | 29.95 | −63.28 | −193.80 | no |
| 3.5 | 17.382 | 1.24 | −0.644 | 0.13i | 9.994 | 62.00 | 29.42 | −64.27 | −195.26 | no |
| 5.0 | 17.634 | 2.43 | −0.861 | 0.16i | 9.964 | 61.81 | 29.00 | −65.04 | −196.40 | no |
| 7.0 | 17.970 | 4.49 | −1.091 | 0.20i | 9.931 | 61.61 | 28.49 | −65.96 | −197.76 | no |
| 9.5 | 18.390 | 7.60 | −1.260 | 0.24i | 9.902 | 61.43 | 28.00 | −66.87 | −199.10 | no |

Modes that are imaginary or under 0.1 THz are left out of the sums, and take their entropy with them. So the fit uses the longest run of volumes round the static one in which a real lowest mode keeps a third of its frequency, the share that is left out changes by under 0.05%, the cell relaxed, and the results lie on smooth curves.

Fewer than five volumes remain, or the least free energy lies outside them even at 0 K, so this route gives no value.

#### Error bars

The first-order calculation was repeated with a supercell of 1160 atoms, a mesh of 10×6×6 and strains of ±1.0%. Its lowest mode is 0.19 THz. At 300 K the two runs give the following.

| Run | α along a (10⁻⁶/K) | along b | along c | α volume | γ = αBV/Cv | Static B (GPa) | Cp (J/(K mol of atoms)) | Entropy (J/(K mol of atoms)) |
| --- | --- | --- | --- | --- | --- | --- | --- | --- |
| Main | 7.22 | 6.16 | 35.37 | 56.58 | 0.63 | 21.63 | 19.88 | 21.63 |
| Repeated | 10.25 | 7.55 | 26.33 | 44.51 | 0.51 | 21.97 | 19.76 | 21.63 |

| Value | Source | Arithmetic | Change |
| --- | --- | --- | --- |
| Volume expansion, first order (10⁻⁶/K) | supercell, mesh and strain | 44.51 − 56.58 | −12.07 |
| Grüneisen parameter, αBV/Cv | supercell, mesh and strain | 0.51 − 0.63 | −0.12 |
| Cp (J/(K mol of atoms)) | supercell, mesh and strain | 19.76 − 19.88 | −0.12 |
| Cp (J/(K mol of atoms)) | the expansion's bar | 2 × 12.07/98.64 × 0.31, which is Cp − Cv; 98.64 is the sum of the principal expansions without their signs | 0.08 |
| Vibrational entropy (J/(K mol of atoms)) | supercell, mesh and strain | 21.63 − 21.63 | 0.00 |
| Static bulk modulus (GPa) | supercell, mesh and strain | 21.97 − 21.63 | 0.34 |

A value's bar is the root of the sum of the squares of its changes, and at least one in the last place that is printed.

### The polymorph's values

| At 300 K | Value | Error bar | The bar covers |
| --- | --- | --- | --- |
| Volume expansion, first order (10⁻⁶/K) | 56.6 | ±12.1 | supercell, mesh and strain |
| Grüneisen parameter, αBV/Cv | 0.63 | ±0.12 | supercell, mesh and strain |
| Cp (J/(K mol of atoms)) | 19.88 | ±0.14 | supercell, mesh and strain; the expansion's bar |
| Vibrational entropy (J/(K mol of atoms)) | 21.63 | ±0.01 | supercell, mesh and strain |
| Static bulk modulus (GPa) | 21.6 | ±0.3 | supercell, mesh and strain |
| Cp (J/(g K)) | 0.487 | ±0.004 | supercell, mesh and strain; the expansion's bar |
| Debye temperature of the hot limit, from the mean square frequency (K) | 722 | not calculated | nothing |

The linear expansion of F1 at 300 K, to first order and in 10⁻⁶/K, is:

| Run | Along a | Along b | Along c | Least principal value | Middle | Greatest |
| --- | --- | --- | --- | --- | --- | --- |
| Main | 7.2 | 6.2 | 35.4 | −21.0 | 6.1 | 71.5 |
| Repeated with other settings | 10.2 | 7.5 | 26.3 | −5.5 | 6.9 | 43.1 |

No bar covers anharmonicity beyond the quasi-harmonic level or the functional's error. For F1 the route over volume gave too little to compare with, so the expansion's bar lacks the two theories' difference, which may be its largest part. With the force constants interpolated between the supercell's own wave vectors, F1 has imaginary modes down to 0.27i THz, which are left out of any sum that meets them. At q = (0, 1/8, 0) in the conventional cell's reciprocal axes, interpolation gives 0.27i THz, and a supercell that holds that wave vector gives 0.26 THz. So that mode is an artefact of the interpolation. No separate long-range electric term is added to the phonons, so the splitting of longitudinal from transverse optical modes is missing at Γ and rough near it. Values above room temperature assume that the phase survives.

## Inelastic neutron scattering of polymorph F1

The phonons here are calculated in the learned interatomic potential that was used for the structure search.

A neutron that creates a phonon loses that phonon's energy, so the scattering at each momentum transfer Q maps the spectrum. For one mode of angular frequency ω and eigenvector e, the strength is |Σ b·exp(−Q·U·Q/2)·(Q·e)/√m|²·(n + 1)·ħ/(2ω). Σ runs over the primitive cell's N atoms, b is the natural element's coherent scattering length in pymatgen's table, U the atom's mean square displacement, m its mass and n the mode's occupation. The dynamical matrix is taken at Q with the atoms' positions in its phases, so e already holds the phase factor through which the atoms interfere. S(Q, E) is the sum of the strengths in an energy bin, averaged over the directions of Q, and divided by N and by the bin's width. Modes under 0.1 THz are left out.

Polymorph F1's values are those of ordering F1-1 (P1, 20 atoms) alone. It stands for 100% of the weight at 300 K, which is its own and that of any other orderings that weren't calculated and are assigned to it. It is periodic, so disorder among the sites isn't included.

### Polymorph F1

The phonons are the learned potential's, from a supercell of 2120 atoms. In each of 40 shells of Q, 0.25 1/Å thick, 100 vectors were drawn at random. The table gives S(Q, E) in thousandths of fm² per meV and atom, averaged over ranges of Q in 1/Å. Empty rows are skipped. Below the optical modes the scattering comes from few of the vectors, and is the least sure. Warming fills the low modes, but its thermal factor also weakens every one-phonon line, so the warm spectrum can lie under the cold one at high energies.

| Energy (meV) | 20 K, Q 0 to 2 | 20 K, Q 2 to 4 | 20 K, Q 4 to 6 | 20 K, Q 6 to 8 | 20 K, Q 8 to 10 | 300 K, Q 2 to 10 |
| --- | --- | --- | --- | --- | --- | --- |
| 0.0 to 2.5 | 0.9 | 7.7 | 19.7 | 34.1 | 53.9 | 172.1 |
| 2.5 to 5.0 | 1.8 | 18.1 | 43.8 | 110.3 | 141.5 | 305.9 |
| 5.0 to 7.5 | 1.0 | 13.9 | 34.0 | 71.1 | 92.0 | 147.4 |
| 7.5 to 10.1 | 1.6 | 18.7 | 44.2 | 85.8 | 121.4 | 140.5 |
| 10.1 to 12.6 | 0.9 | 12.1 | 26.7 | 57.5 | 82.9 | 76.2 |
| 12.6 to 15.1 | 1.3 | 15.2 | 37.1 | 73.4 | 101.2 | 83.0 |
| 15.1 to 17.6 | 1.1 | 12.7 | 28.1 | 58.4 | 84.0 | 57.3 |
| 17.6 to 20.1 | 0.8 | 9.1 | 21.3 | 44.6 | 61.3 | 39.1 |
| 20.1 to 22.6 | 0.8 | 9.9 | 24.4 | 49.2 | 68.4 | 41.6 |
| 22.6 to 25.2 | 0.9 | 9.9 | 24.4 | 47.1 | 65.2 | 37.7 |
| 25.2 to 27.7 | 1.0 | 11.7 | 28.9 | 55.2 | 75.7 | 41.5 |
| 27.7 to 30.2 | 1.0 | 12.5 | 28.4 | 59.0 | 80.3 | 42.6 |
| 30.2 to 32.7 | 1.1 | 11.1 | 27.7 | 52.5 | 74.1 | 36.7 |
| 32.7 to 35.2 | 1.2 | 10.3 | 27.2 | 51.4 | 71.8 | 34.7 |
| 35.2 to 37.7 | 1.1 | 9.5 | 23.8 | 43.6 | 62.2 | 29.6 |
| 37.7 to 40.3 | 1.2 | 11.2 | 26.7 | 51.2 | 72.0 | 33.3 |
| 40.3 to 42.8 | 1.4 | 10.6 | 27.0 | 49.2 | 71.0 | 31.6 |
| 42.8 to 45.3 | 1.5 | 11.4 | 26.7 | 51.6 | 72.9 | 31.5 |
| 45.3 to 47.8 | 1.2 | 8.3 | 21.7 | 38.0 | 58.0 | 24.1 |
| 47.8 to 50.3 | 1.2 | 7.7 | 19.6 | 36.8 | 53.2 | 22.5 |
| 50.3 to 52.8 | 1.1 | 6.4 | 16.5 | 31.6 | 45.6 | 18.8 |
| 52.8 to 55.4 | 1.1 | 7.1 | 18.4 | 31.5 | 48.0 | 19.8 |
| 55.4 to 57.9 | 1.4 | 7.0 | 19.9 | 32.5 | 53.4 | 21.1 |
| 57.9 to 60.4 | 1.0 | 5.1 | 14.1 | 21.6 | 35.5 | 14.4 |
| 60.4 to 62.9 | 0.8 | 4.2 | 11.7 | 18.5 | 28.2 | 11.7 |
| 62.9 to 65.4 | 0.7 | 3.6 | 10.1 | 15.1 | 25.1 | 9.9 |
| 65.4 to 67.9 | 0.6 | 3.4 | 9.2 | 13.3 | 25.8 | 9.5 |
| 67.9 to 70.4 | 0.4 | 2.3 | 6.9 | 11.1 | 16.6 | 6.6 |
| 70.4 to 73.0 | 0.7 | 4.4 | 12.5 | 18.8 | 31.5 | 11.9 |
| 73.0 to 75.5 | 0.4 | 2.3 | 6.1 | 10.9 | 15.3 | 6.3 |
| 75.5 to 78.0 | 0.4 | 2.1 | 6.0 | 9.6 | 15.4 | 5.9 |
| 78.0 to 80.5 | 0.4 | 2.7 | 7.2 | 12.3 | 18.3 | 6.9 |
| 80.5 to 83.0 | 0.4 | 2.3 | 6.7 | 10.5 | 16.9 | 6.2 |
| 83.0 to 85.5 | 0.7 | 3.8 | 9.4 | 16.3 | 26.1 | 9.3 |
| 85.5 to 88.1 | 0.6 | 2.7 | 7.1 | 12.3 | 19.8 | 7.0 |
| 88.1 to 90.6 | 0.9 | 3.9 | 10.6 | 17.6 | 27.8 | 10.1 |
| 90.6 to 93.1 | 0.2 | 0.8 | 2.1 | 4.4 | 6.2 | 2.2 |
| 93.1 to 95.6 | 0.7 | 2.5 | 6.7 | 12.5 | 18.4 | 6.9 |
| 95.6 to 98.1 | 0.0 | 0.1 | 0.2 | 0.6 | 0.8 | 0.3 |

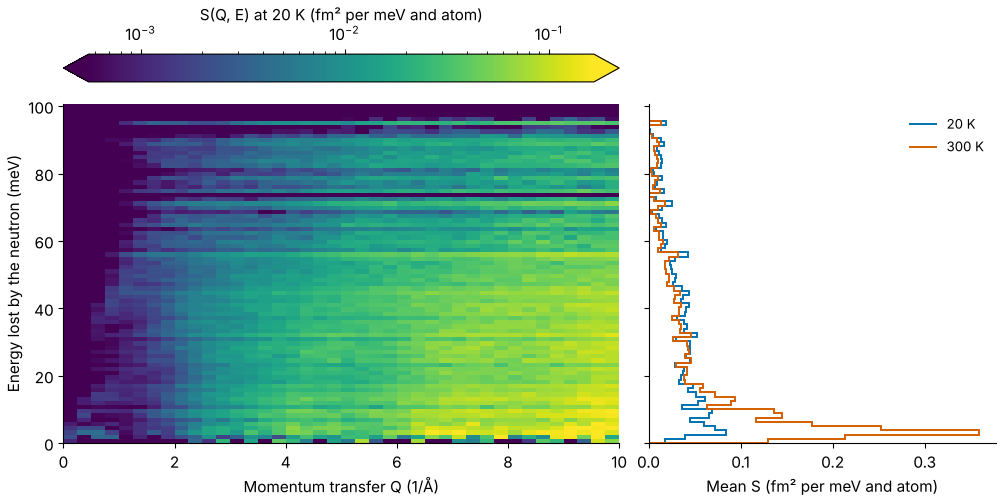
The coherent one-phonon scattering by a powder of F1 at 20 K (left, on a logarithmic scale), and its mean over Q from 2 to 10 1/Å at two temperatures (right). The speckle comes from sampling 100 vectors in each shell of Q.

These are the peaks of the mean spectrum at 20 K. A peak is a bin, 1.26 meV wide, that stands over three combined standard errors above the dip between it and any higher one. The search starts after the first bin that lies wholly above 0.1 THz, and at most the ten highest are listed.

| Energy (meV) | THz | S (fm² per meV and atom) | Standard error of S over ten batches of directions |
| --- | --- | --- | --- |
| 3.1 | 0.76 | 0.0842 | ±0.0045 |
| 9.4 | 2.28 | 0.0691 | ±0.0013 |
| 13.2 | 3.19 | 0.0615 | ±0.0009 |
| 17.0 | 4.11 | 0.0485 | ±0.0007 |
| 24.5 | 5.93 | 0.0450 | ±0.0009 |
| 29.6 | 7.15 | 0.0452 | ±0.0016 |
| 32.1 | 7.76 | 0.0531 | ±0.0007 |
| 40.9 | 9.89 | 0.0441 | ±0.0006 |
| 44.7 | 10.80 | 0.0444 | ±0.0006 |
| 56.0 | 13.54 | 0.0427 | ±0.0008 |

### Limits

The bars cover the sampling alone. Incoherent scattering, absorption, scattering by several phonons and the modes' widths are left out, as is which Q and E an instrument can reach. With the force constants interpolated between the supercell's own wave vectors, F1 has imaginary modes down to 0.27i THz, which are left out of any sum that meets them. At q = (0, 1/8, 0) in the conventional cell's reciprocal axes, interpolation gives 0.27i THz, and a supercell that holds that wave vector gives 0.26 THz. So that mode is an artefact of the interpolation. No separate long-range electric term is added to the phonons, so the splitting of longitudinal from transverse optical modes is missing at Γ and rough near it.

## Powder patterns and thermal motion of polymorph F1

DFT here is VASP in r²SCAN+rVV10.

The phonons here are calculated in the learned interatomic potential that was used for the structure search.

A powder pattern is how a laboratory would recognise the phase. The lines' places follow from the cell by Bragg's law, λ = 2d sin θ, and their strengths from the structure factor F = Σ f·exp(−2π² g·U·g)·exp(2πi g·r), summed over the atoms. Here g is the reciprocal vector of length 1/d, r an atom's place, U its tensor of mean square displacements, and f its scattering strength. For X-rays f starts at the atomic number and falls with sin θ/λ, and for neutrons it's a fixed length, which doesn't grow with the atomic number. Both come from standard tables for neutral, natural atoms. The wavelength is set to λ = 1.5406 Å (copper Kα₁) throughout.

Polymorph F1's values are those of ordering F1-1 (P1, 20 atoms) alone. It stands for 100% of the weight at 300 K, which is its own and that of any other orderings that weren't calculated and are assigned to it. It is periodic, so disorder among the sites isn't included.

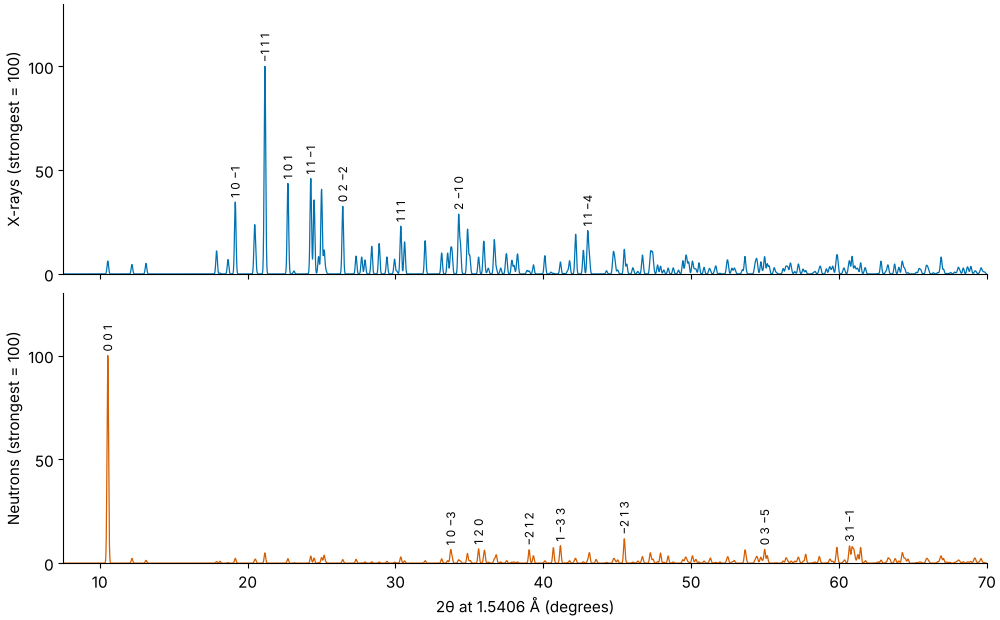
The calculated powder pattern of F1, for X-rays (top) and neutrons (bottom). Lines are given a full width of 0.12°, and some strong peaks are labelled, in the conventional cell of F1, by the reflection that adds the most at their top.

### Polymorph F1

DFT's static cell, in P1, has a = 5.225, b = 8.102 and c = 8.848 Å, with α = 108.3°, β = 93.3° and γ = 108.3°. The thermal strain comes from the learned potential's phonons in twelve strained cells. To first order it is the elastic compliance times Σ E·γ/V, where E is a mode's energy with its zero-point part, γ its Grüneisen tensor and V the volume. At 300 K that gives 0.42%, 0.37% and 1.07% along a, b and c. The cell then has a = 5.246, b = 8.131 and c = 8.941 Å, with α = 107.2°, β = 94.6° and γ = 108.3°, which is 2.1% larger in volume. The fractional coordinates are left as DFT's.

#### Thermal motion

An atom of mass m has U = Σ E·e·e*/(m·ω²), averaged over the mesh's wave vectors and summed over the branches, where E is a mode's energy with its zero-point part and e the atom's part of its eigenvector. These come from the learned potential's harmonic phonons, on a mesh of 12×8×8. A finite mesh misses a little of the longest waves' motion. At 300 K the distinct sites have the following, in Å², with B = 8π²U for the mean.

| Element and Wyckoff letter | x | y | z | Least U | Middle | Greatest | Mean U | B |
| --- | --- | --- | --- | --- | --- | --- | --- | --- |
| O a | 0.6269 | 0.9214 | 0.6771 | 0.0077 | 0.0083 | 0.0173 | 0.0111 | 0.88 |
| O a | 0.9567 | 0.6326 | 0.6267 | 0.0064 | 0.0072 | 0.0167 | 0.0101 | 0.80 |
| O a | 0.8062 | 0.2943 | 0.6386 | 0.0066 | 0.0082 | 0.0216 | 0.0121 | 0.96 |
| O a | 0.2321 | 0.0531 | 0.6768 | 0.0076 | 0.0084 | 0.0156 | 0.0105 | 0.83 |
| O a | 0.4368 | 0.4676 | 0.6761 | 0.0069 | 0.0073 | 0.0239 | 0.0127 | 1.00 |
| O a | 0.1679 | 0.7895 | 0.3475 | 0.0076 | 0.0119 | 0.0178 | 0.0124 | 0.98 |
| O a | 0.5143 | 0.6037 | 0.4259 | 0.0082 | 0.0096 | 0.0195 | 0.0124 | 0.98 |
| O a | 0.3423 | 0.1586 | 0.3944 | 0.0068 | 0.0083 | 0.0162 | 0.0104 | 0.83 |
| O a | 0.8264 | 0.9821 | 0.4154 | 0.0065 | 0.0092 | 0.0155 | 0.0104 | 0.82 |
| Mg a | 0.8928 | 0.8276 | 0.5467 | 0.0059 | 0.0070 | 0.0189 | 0.0106 | 0.84 |
| Mg a | 0.3540 | 0.6729 | 0.6410 | 0.0065 | 0.0070 | 0.0256 | 0.0131 | 1.03 |
| Mg a | 0.1276 | 0.2243 | 0.5867 | 0.0060 | 0.0069 | 0.0176 | 0.0102 | 0.80 |
| Mg a | 0.5105 | 0.0262 | 0.5084 | 0.0056 | 0.0075 | 0.0152 | 0.0095 | 0.75 |
| Mg a | 0.6426 | 0.4019 | 0.4547 | 0.0071 | 0.0111 | 0.0166 | 0.0116 | 0.91 |
| S a | 0.9105 | 0.3169 | 0.2353 | 0.0111 | 0.0158 | 0.0208 | 0.0159 | 1.25 |
| S a | 0.3871 | 0.8502 | 0.9672 | 0.0108 | 0.0186 | 0.0240 | 0.0178 | 1.40 |
| Sb a | 0.8060 | 0.5291 | 0.7965 | 0.0073 | 0.0092 | 0.0126 | 0.0097 | 0.77 |
| Sb a | 0.0313 | 0.9601 | 0.2353 | 0.0075 | 0.0111 | 0.0128 | 0.0105 | 0.83 |
| Sb a | 0.2871 | 0.5751 | 0.2281 | 0.0090 | 0.0113 | 0.0147 | 0.0117 | 0.92 |
| Sb a | 0.5247 | 0.0937 | 0.8584 | 0.0094 | 0.0111 | 0.0137 | 0.0114 | 0.90 |

| T (K) | Mean U of O | Mean U of Mg | Mean U of S | Mean U of Sb |
| --- | --- | --- | --- | --- |
| 0 | 0.0033 | 0.0028 | 0.0036 | 0.0014 |
| 100 | 0.0052 | 0.0047 | 0.0066 | 0.0039 |
| 200 | 0.0081 | 0.0077 | 0.0115 | 0.0073 |
| 300 | 0.0114 | 0.0110 | 0.0168 | 0.0108 |
| 400 | 0.0147 | 0.0143 | 0.0222 | 0.0144 |
| 600 | 0.0216 | 0.0212 | 0.0330 | 0.0215 |
| 900 | 0.0320 | 0.0315 | 0.0494 | 0.0321 |

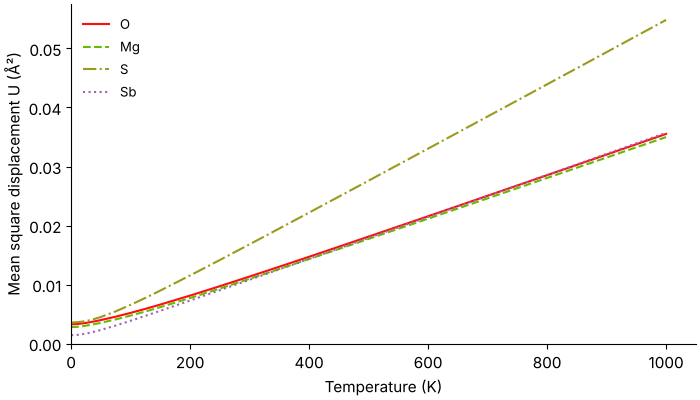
The harmonic mean square displacement along one direction in F1, averaged over directions and over each element's atoms. What remains at 0 K is zero-point motion.

#### The strongest X-ray line, worked through

For −1 1 1, d = 4.1935 Å, so 2θ = 21.17° and sin θ/λ = 0.1192 per Å. Each element's sum is over its atoms in the calculated cell of 20, and holds their phases and thermal factors.

| Element | f (electrons) | Sum, real part | Imaginary part |
| --- | --- | --- | --- |
| O | 6.97 | −0.572 | 0.774 |
| Mg | 10.07 | 0.773 | 0.074 |
| S | 13.57 | −1.501 | −0.350 |
| Sb | 46.03 | −2.341 | 1.061 |

Adding f times each sum gives |F| = 134.1 electrons. The line's strength is |F|² times the number of equivalent reflections, 2, times the Lorentz and polarisation factor (1 + cos²2θ)/(sin²θ·cos θ) = 56.4. Neutrons have the same form without the factor 1 + cos²2θ.

#### Lines

From 2θ = 3.1° to 70°, 244 distinct reflections reach 1% of the strongest for X-rays or for neutrons. These are the 150 strongest. Reflections that overlap are listed apart.

| h k l | d (Å) | 2θ (°) | Equivalents | X-ray F (electrons) | X-ray strength (strongest = 100) | Neutron F (fm) | Neutron strength (strongest = 100) |
| --- | --- | --- | --- | --- | --- | --- | --- |
| 0 0 1 | 8.3811 | 10.55 | 2 | 21.8 | 10.9 | 49.6 | 100.0 |
| 0 1 0 | 7.2606 | 12.18 | 2 | 21.5 | 7.9 | 8.6 | 2.3 |
| 0 1 −1 | 6.7368 | 13.13 | 2 | 24.5 | 8.9 | 7.1 | 1.3 |
| 1 −1 0 | 4.9498 | 17.91 | 2 | 49.7 | 19.4 | 7.4 | 0.8 |
| 0 1 1 | 4.7470 | 18.68 | 2 | 41.1 | 12.2 | 4.3 | 0.2 |
| 1 0 −1 | 4.6264 | 19.17 | 2 | 94.2 | 60.6 | 13.7 | 2.4 |
| 1 −1 1 | 4.3340 | 20.48 | 2 | 77.4 | 35.7 | 8.9 | 0.9 |
| 0 1 −2 | 4.3205 | 20.54 | 2 | 44.4 | 11.6 | 11.6 | 1.5 |
| −1 1 1 | 4.1935 | 21.17 | 2 | 134.1 | 100.0 | 19.2 | 3.8 |
| 0 0 2 | 4.1906 | 21.18 | 2 | 117.4 | 76.5 | 10.8 | 1.2 |
| 1 0 1 | 3.9093 | 22.73 | 2 | 126.0 | 76.2 | 15.6 | 2.2 |
| 1 1 −1 | 3.6634 | 24.28 | 2 | 138.6 | 80.3 | 20.7 | 3.4 |
| 0 2 0 | 3.6303 | 24.50 | 2 | 123.3 | 62.3 | 17.6 | 2.4 |
| 1 −2 0 | 3.5868 | 24.80 | 2 | 60.3 | 14.5 | 6.0 | 0.3 |
| 1 −2 1 | 3.5583 | 25.00 | 2 | 134.7 | 71.2 | 18.9 | 2.7 |
| 1 0 −2 | 3.5339 | 25.18 | 2 | 71.6 | 19.8 | 22.6 | 3.8 |
| 0 2 −2 | 3.3684 | 26.44 | 2 | 127.7 | 56.9 | 15.9 | 1.7 |
| 1 −1 2 | 3.2594 | 27.34 | 2 | 67.9 | 15.0 | 17.2 | 1.9 |
| 1 1 −2 | 3.2159 | 27.72 | 2 | 67.1 | 14.2 | 5.5 | 0.2 |
| 0 1 2 | 3.1902 | 27.95 | 2 | 61.5 | 11.8 | 9.9 | 0.6 |
| −1 1 2 | 3.1405 | 28.40 | 2 | 87.9 | 23.2 | 10.8 | 0.7 |
| −1 2 1 | 3.0868 | 28.90 | 2 | 94.1 | 25.6 | 10.0 | 0.6 |
| 1 −2 2 | 3.0331 | 29.42 | 2 | 71.7 | 14.3 | 12.6 | 0.9 |
| 0 2 1 | 2.9820 | 29.94 | 2 | 68.3 | 12.5 | 9.4 | 0.5 |
| 1 1 1 | 2.9415 | 30.36 | 2 | 124.4 | 40.2 | 24.1 | 3.0 |
| 1 0 2 | 2.9173 | 30.62 | 2 | 102.8 | 27.0 | 14.5 | 1.1 |
| 0 0 3 | 2.7937 | 32.01 | 2 | 109.7 | 27.9 | 15.8 | 1.2 |
| 0 2 −3 | 2.7020 | 33.13 | 2 | 90.4 | 17.6 | 21.7 | 2.1 |
| 1 2 −1 | 2.6702 | 33.53 | 2 | 91.4 | 17.5 | 16.6 | 1.2 |
| 1 0 −3 | 2.6547 | 33.74 | 2 | 92.5 | 17.7 | 37.6 | 6.0 |
| 1 −3 1 | 2.6476 | 33.83 | 2 | 91.1 | 17.1 | 24.5 | 2.5 |
| 2 −1 0 | 2.6140 | 34.28 | 2 | 156.2 | 48.8 | 19.6 | 1.6 |
| 1 1 −3 | 2.6051 | 34.40 | 2 | 109.1 | 23.6 | 15.2 | 1.0 |
| 1 2 −2 | 2.5712 | 34.87 | 2 | 79.7 | 12.2 | 30.7 | 3.8 |
| 0 3 −1 | 2.5696 | 34.89 | 2 | 116.2 | 26.0 | 15.6 | 1.0 |
| 1 −3 0 | 2.5601 | 35.02 | 2 | 86.5 | 14.3 | 14.5 | 0.8 |
| 1 2 0 | 2.5181 | 35.63 | 2 | 87.7 | 14.1 | 42.4 | 6.9 |
| 0 3 −2 | 2.4950 | 35.97 | 2 | 70.8 | 9.0 | 17.7 | 1.2 |
| −1 2 2 | 2.4950 | 35.97 | 2 | 89.5 | 14.4 | 9.9 | 0.4 |
| 1 −3 2 | 2.4906 | 36.03 | 2 | 67.5 | 8.2 | 38.2 | 5.5 |
| 1 −1 3 | 2.4731 | 36.30 | 2 | 46.1 | 3.7 | 10.6 | 0.4 |
| 1 −2 3 | 2.4478 | 36.68 | 2 | 124.4 | 26.7 | 20.3 | 1.5 |
| 2 0 0 | 2.4444 | 36.74 | 2 | 45.2 | 3.5 | 14.5 | 0.8 |
| 2 −1 1 | 2.4389 | 36.82 | 2 | 50.1 | 4.3 | 32.4 | 3.8 |
| 0 3 0 | 2.4202 | 37.12 | 2 | 54.3 | 4.9 | 12.8 | 0.6 |
| 2 −2 1 | 2.3982 | 37.47 | 2 | 71.8 | 8.5 | 6.0 | 0.1 |
| −1 1 3 | 2.3947 | 37.53 | 2 | 83.6 | 11.5 | 17.8 | 1.1 |
| 0 2 2 | 2.3735 | 37.88 | 2 | 84.3 | 11.4 | 12.1 | 0.5 |
| 1 1 2 | 2.3649 | 38.02 | 2 | 66.4 | 7.0 | 13.0 | 0.6 |
| 0 1 3 | 2.3530 | 38.22 | 2 | 63.4 | 6.3 | 10.2 | 0.4 |
| −2 2 1 | 2.3497 | 38.27 | 2 | 90.4 | 12.8 | 9.5 | 0.3 |
| −2 1 2 | 2.3051 | 39.04 | 2 | 40.9 | 2.5 | 44.5 | 6.4 |
| −1 3 1 | 2.2883 | 39.34 | 2 | 63.9 | 6.0 | 26.7 | 2.3 |
| 1 0 3 | 2.2471 | 40.09 | 2 | 77.3 | 8.5 | 12.0 | 0.4 |
| 0 3 −3 | 2.2456 | 40.12 | 2 | 72.8 | 7.5 | 15.1 | 0.7 |
| 1 2 1 | 2.2159 | 40.68 | 2 | 20.5 | 0.6 | 49.7 | 7.5 |
| 1 −3 3 | 2.1914 | 41.16 | 2 | 86.9 | 10.1 | 53.3 | 8.4 |
| 0 2 −4 | 2.1602 | 41.78 | 2 | 92.5 | 11.0 | 20.1 | 1.2 |
| 2 −3 0 | 2.1412 | 42.17 | 2 | 90.1 | 10.3 | 13.0 | 0.5 |
| 2 −1 2 | 2.1399 | 42.20 | 2 | 116.1 | 17.0 | 22.1 | 1.4 |
| 0 3 1 | 2.1394 | 42.21 | 2 | 76.1 | 7.3 | 8.8 | 0.2 |
| 2 1 −2 | 2.1152 | 42.71 | 2 | 127.3 | 19.9 | 15.1 | 0.6 |
| 2 1 0 | 2.1020 | 43.00 | 2 | 119.6 | 17.3 | 6.7 | 0.1 |
| 1 1 −4 | 2.1013 | 43.01 | 2 | 121.1 | 17.8 | 20.3 | 1.1 |
| −2 2 2 | 2.0967 | 43.11 | 2 | 106.0 | 13.5 | 33.4 | 3.0 |
| 1 3 −1 | 2.0248 | 44.72 | 2 | 99.7 | 11.0 | 10.2 | 0.3 |
| 1 −4 1 | 2.0233 | 44.76 | 2 | 64.6 | 4.6 | 23.5 | 1.4 |
| −1 2 3 | 2.0211 | 44.81 | 2 | 85.6 | 8.1 | 18.3 | 0.9 |
| 2 −3 2 | 2.0184 | 44.87 | 2 | 73.7 | 6.0 | 16.5 | 0.7 |
| −2 3 1 | 2.0115 | 45.03 | 2 | 55.3 | 3.3 | 24.7 | 1.5 |
| −2 1 3 | 1.9927 | 45.48 | 2 | 135.3 | 19.5 | 66.5 | 11.0 |
| 1 −2 4 | 1.9859 | 45.65 | 2 | 88.2 | 8.2 | 10.1 | 0.3 |
| −1 3 2 | 1.9693 | 46.05 | 2 | 68.1 | 4.8 | 13.8 | 0.5 |
| 2 1 −3 | 1.9433 | 46.70 | 2 | 109.4 | 12.0 | 31.2 | 2.3 |
| 1 −4 0 | 1.9412 | 46.76 | 2 | 59.9 | 3.6 | 14.7 | 0.5 |
| 2 1 1 | 1.9229 | 47.23 | 2 | 92.2 | 8.3 | 41.2 | 3.9 |
| 0 2 3 | 1.9208 | 47.28 | 2 | 73.6 | 5.3 | 17.9 | 0.7 |
| 0 4 −2 | 1.9206 | 47.29 | 2 | 83.9 | 6.9 | 17.6 | 0.7 |
| 1 3 −3 | 1.9172 | 47.38 | 2 | 113.6 | 12.6 | 12.0 | 0.3 |
| 1 3 0 | 1.9155 | 47.43 | 2 | 71.9 | 5.0 | 26.1 | 1.6 |
| −1 1 4 | 1.9040 | 47.73 | 2 | 89.1 | 7.6 | 17.7 | 0.7 |
| 1 2 2 | 1.8964 | 47.93 | 2 | 82.7 | 6.5 | 46.3 | 4.9 |
| 1 −3 4 | 1.8774 | 48.45 | 2 | 73.0 | 4.9 | 39.3 | 3.4 |
| 1 −4 3 | 1.8650 | 48.79 | 2 | 75.0 | 5.1 | 16.2 | 0.6 |
| 0 3 2 | 1.8421 | 49.44 | 2 | 112.0 | 11.1 | 27.5 | 1.6 |
| 2 2 −1 | 1.8368 | 49.59 | 2 | 69.0 | 4.2 | 27.5 | 1.6 |
| 2 −1 3 | 1.8346 | 49.65 | 2 | 103.9 | 9.4 | 27.5 | 1.6 |
| 0 4 −3 | 1.8331 | 49.70 | 2 | 74.6 | 4.9 | 15.5 | 0.5 |
| 2 2 −2 | 1.8317 | 49.74 | 2 | 64.0 | 3.6 | 15.5 | 0.5 |
| 2 −4 1 | 1.8282 | 49.84 | 2 | 104.3 | 9.4 | 13.3 | 0.4 |
| 2 −3 3 | 1.8202 | 50.07 | 2 | 85.6 | 6.3 | 32.3 | 2.2 |
| −2 2 3 | 1.8189 | 50.11 | 2 | 77.7 | 5.2 | 27.4 | 1.6 |
| −2 3 2 | 1.8117 | 50.32 | 2 | 66.9 | 3.8 | 29.4 | 1.8 |
| 1 0 4 | 1.8047 | 50.53 | 2 | 105.4 | 9.3 | 17.0 | 0.6 |
| 2 −4 0 | 1.7934 | 50.87 | 2 | 81.8 | 5.5 | 22.2 | 1.0 |
| −1 4 1 | 1.7819 | 51.23 | 2 | 70.7 | 4.1 | 16.8 | 0.6 |
| 0 2 −5 | 1.7676 | 51.67 | 2 | 84.9 | 5.8 | 7.5 | 0.1 |
| 1 3 −4 | 1.7438 | 52.43 | 2 | 101.5 | 8.0 | 27.4 | 1.5 |
| 1 3 1 | 1.7417 | 52.50 | 2 | 95.0 | 7.0 | 34.9 | 2.4 |
| 2 1 −4 | 1.7289 | 52.92 | 2 | 75.8 | 4.4 | 24.2 | 1.1 |
| −3 2 1 | 1.7125 | 53.46 | 2 | 68.9 | 3.5 | 2.9 | 0.0 |
| 2 1 2 | 1.7074 | 53.64 | 2 | 138.5 | 14.1 | 54.0 | 5.5 |
| −2 4 1 | 1.6876 | 54.32 | 2 | 70.6 | 3.6 | 12.6 | 0.3 |
| 3 −2 1 | 1.6844 | 54.43 | 2 | 81.5 | 4.7 | 21.9 | 0.9 |
| 0 4 −4 | 1.6842 | 54.44 | 2 | 69.7 | 3.4 | 22.4 | 0.9 |
| −1 3 3 | 1.6827 | 54.49 | 2 | 82.2 | 4.8 | 30.2 | 1.7 |
| 0 0 5 | 1.6762 | 54.72 | 2 | 120.5 | 10.2 | 37.6 | 2.6 |
| 0 3 −5 | 1.6688 | 54.98 | 2 | 131.6 | 12.0 | 58.0 | 6.1 |
| 2 −4 3 | 1.6641 | 55.15 | 2 | 110.3 | 8.4 | 44.6 | 3.6 |
| 3 0 −1 | 1.6604 | 55.28 | 2 | 92.0 | 5.8 | 7.5 | 0.1 |
| 3 −1 1 | 1.6514 | 55.61 | 2 | 79.6 | 4.3 | 6.4 | 0.1 |
| 1 4 −2 | 1.6347 | 56.23 | 2 | 83.1 | 4.6 | 24.1 | 1.0 |
| 2 −2 4 | 1.6297 | 56.42 | 2 | 72.3 | 3.4 | 32.6 | 1.9 |
| −3 2 2 | 1.6266 | 56.53 | 2 | 78.2 | 4.0 | 20.3 | 0.7 |
| 1 −5 2 | 1.6221 | 56.70 | 2 | 108.3 | 7.6 | 10.9 | 0.2 |
| 1 2 3 | 1.6202 | 56.77 | 2 | 76.0 | 3.7 | 23.0 | 0.9 |
| 2 −3 4 | 1.6081 | 57.24 | 2 | 87.7 | 4.9 | 29.5 | 1.5 |
| −2 2 4 | 1.5703 | 58.75 | 2 | 92.8 | 5.1 | 10.6 | 0.2 |
| 2 3 −2 | 1.5607 | 59.15 | 2 | 86.2 | 4.4 | 11.6 | 0.2 |
| 1 −5 0 | 1.5502 | 59.59 | 2 | 99.0 | 5.7 | 22.7 | 0.8 |
| 3 0 1 | 1.5451 | 59.81 | 2 | 96.7 | 5.4 | 20.8 | 0.7 |
| 0 5 −2 | 1.5440 | 59.85 | 2 | 68.2 | 2.7 | 60.0 | 5.7 |
| −2 4 2 | 1.5434 | 59.88 | 2 | 113.7 | 7.4 | 25.2 | 1.0 |
| 3 0 −3 | 1.5421 | 59.93 | 2 | 90.9 | 4.7 | 19.7 | 0.6 |
| 1 4 0 | 1.5333 | 60.31 | 2 | 84.1 | 4.0 | 16.7 | 0.4 |
| 2 0 −5 | 1.5255 | 60.66 | 2 | 77.7 | 3.4 | 26.1 | 1.1 |
| 3 1 −1 | 1.5241 | 60.72 | 2 | 112.4 | 7.0 | 66.8 | 6.9 |
| 0 5 −1 | 1.5204 | 60.88 | 2 | 139.8 | 10.8 | 67.0 | 6.9 |
| 2 1 −5 | 1.5200 | 60.90 | 2 | 84.9 | 4.0 | 12.2 | 0.2 |
| 3 1 −2 | 1.5180 | 60.99 | 2 | 42.0 | 1.0 | 58.7 | 5.3 |
| −3 3 2 | 1.5159 | 61.08 | 2 | 78.8 | 3.4 | 31.9 | 1.6 |
| 3 −4 1 | 1.5114 | 61.28 | 2 | 72.4 | 2.8 | 49.8 | 3.8 |
| 3 −4 0 | 1.5073 | 61.47 | 2 | 131.9 | 9.4 | 70.1 | 7.5 |
| 2 1 3 | 1.5006 | 61.77 | 2 | 84.3 | 3.8 | 0.5 | 0.0 |
| 1 −5 4 | 1.4778 | 62.83 | 2 | 105.8 | 5.7 | 22.7 | 0.8 |
| 3 −4 2 | 1.4683 | 63.29 | 2 | 95.6 | 4.6 | 19.9 | 0.6 |
| 1 1 −6 | 1.4584 | 63.76 | 2 | 125.8 | 7.9 | 27.4 | 1.1 |
| 2 2 −5 | 1.4527 | 64.04 | 2 | 97.8 | 4.7 | 23.2 | 0.8 |
| −1 5 1 | 1.4481 | 64.27 | 2 | 118.8 | 6.9 | 43.1 | 2.6 |
| 3 −3 3 | 1.4447 | 64.44 | 2 | 83.1 | 3.4 | 31.8 | 1.4 |
| 3 0 −4 | 1.4256 | 65.41 | 2 | 96.0 | 4.3 | 18.1 | 0.5 |
| 1 4 1 | 1.4233 | 65.53 | 2 | 85.8 | 3.5 | 17.5 | 0.4 |
| −1 2 5 | 1.4162 | 65.90 | 2 | 110.9 | 5.7 | 33.0 | 1.5 |
| 2 −3 5 | 1.4142 | 66.01 | 2 | 88.0 | 3.6 | 22.7 | 0.7 |
| 1 −2 6 | 1.3971 | 66.92 | 2 | 140.6 | 8.9 | 38.5 | 2.0 |
| 3 −1 3 | 1.3943 | 67.07 | 2 | 94.0 | 3.9 | 40.9 | 2.2 |
| 1 3 −6 | 1.3764 | 68.06 | 2 | 103.2 | 4.6 | 25.3 | 0.8 |
| 0 3 4 | 1.3703 | 68.41 | 2 | 108.1 | 5.0 | 22.7 | 0.7 |
| 3 2 −1 | 1.3656 | 68.68 | 2 | 101.7 | 4.4 | 17.8 | 0.4 |
| 3 2 −3 | 1.3492 | 69.63 | 2 | 100.5 | 4.2 | 33.8 | 1.5 |

### Limits

Texture, absorption, anomalous scattering and diffuse scattering are left out. Each ordering is periodic, so lines that come only from its order would be weaker, broader or absent in a disordered sample. With the force constants interpolated between the supercell's own wave vectors, F1 has imaginary modes down to 0.27i THz, which are left out of any sum that meets them. At q = (0, 1/8, 0) in the conventional cell's reciprocal axes, interpolation gives 0.27i THz, and a supercell that holds that wave vector gives 0.26 THz. So that mode is an artefact of the interpolation. No separate long-range electric term is added to the phonons, so the splitting of longitudinal from transverse optical modes is missing at Γ and rough near it.

## Local structure and the atoms' vibrations of polymorph F1

The phonons here are calculated in the learned interatomic potential that was used for the structure search.

Total scattering and X-ray absorption fine structure see distances between atoms, blurred by vibration. Neighbours tend to move together, so the blur is less than their separate motions would give. For two atoms joined by the unit vector d, the mean square relative displacement is σ² = d·U₁·d + d·U₂·d − 2⟨(d·u₁)(d·u₂)⟩, where U is an atom's own mean square displacement and the last term is summed over all the phonons with their phases.

Polymorph F1's values are those of ordering F1-1 (P1, 20 atoms) alone. It stands for 100% of the weight at 300 K, which is its own and that of any other orderings that weren't calculated and are assigned to it. It is periodic, so disorder among the sites isn't included.

### Polymorph F1

The phonons are the learned potential's, from a supercell of 2120 atoms and a mesh of 12×8×8 wave vectors. Distances are those of its static structure, with no thermal expansion.

#### Near contacts

Each row is a set of contacts that symmetry makes equal, in the first shell of its two elements. Two elements are listed if their shortest distance is within 1.25 times the larger of their nearest-neighbour distances. A shell ends at the widest gap in their distances that begins within 1.35 times the shortest. σ² is in Å². The last column is the share of the two atoms' separate motion at 300 K that their moving together removes.

| Pair | Length (Å) | In the primitive cell | σ² at 20 K | σ² at 100 K | σ² at 200 K | σ² at 300 K | σ² at 450 K | σ² at 600 K | Correlation |
| --- | --- | --- | --- | --- | --- | --- | --- | --- | --- |
| Mg–O | 1.954 | 1 | 0.0032 | 0.0033 | 0.0035 | 0.0040 | 0.0050 | 0.0062 | 73% |
| Mg–O | 1.970 | 1 | 0.0033 | 0.0034 | 0.0036 | 0.0042 | 0.0053 | 0.0066 | 68% |
| Mg–O | 1.973 | 1 | 0.0032 | 0.0033 | 0.0036 | 0.0042 | 0.0054 | 0.0067 | 71% |
| Mg–O | 1.981 | 1 | 0.0036 | 0.0036 | 0.0039 | 0.0046 | 0.0058 | 0.0073 | 73% |
| Mg–O | 1.988 | 1 | 0.0035 | 0.0035 | 0.0039 | 0.0045 | 0.0057 | 0.0071 | 67% |
| Mg–O | 1.988 | 1 | 0.0033 | 0.0034 | 0.0038 | 0.0045 | 0.0058 | 0.0072 | 71% |
| Mg–O | 1.994 | 1 | 0.0036 | 0.0037 | 0.0041 | 0.0048 | 0.0062 | 0.0078 | 71% |
| Mg–O | 1.999 | 1 | 0.0035 | 0.0036 | 0.0040 | 0.0047 | 0.0061 | 0.0076 | 72% |
| Mg–O | 2.023 | 1 | 0.0038 | 0.0040 | 0.0047 | 0.0058 | 0.0077 | 0.0098 | 73% |
| Mg–O | 2.027 | 1 | 0.0037 | 0.0038 | 0.0043 | 0.0051 | 0.0067 | 0.0084 | 62% |
| Mg–O | 2.028 | 1 | 0.0040 | 0.0041 | 0.0046 | 0.0056 | 0.0073 | 0.0093 | 69% |
| Mg–O | 2.033 | 1 | 0.0039 | 0.0040 | 0.0045 | 0.0053 | 0.0070 | 0.0088 | 67% |
| Mg–O | 2.050 | 1 | 0.0041 | 0.0042 | 0.0047 | 0.0057 | 0.0075 | 0.0094 | 70% |
| Mg–O | 2.055 | 1 | 0.0042 | 0.0044 | 0.0051 | 0.0062 | 0.0083 | 0.0105 | 70% |
| Mg–O | 2.079 | 1 | 0.0045 | 0.0046 | 0.0055 | 0.0068 | 0.0091 | 0.0116 | 68% |
| Mg–O | 2.104 | 1 | 0.0051 | 0.0054 | 0.0067 | 0.0086 | 0.0118 | 0.0153 | 77% |
| Mg–O | 2.116 | 1 | 0.0050 | 0.0052 | 0.0064 | 0.0081 | 0.0110 | 0.0142 | 69% |
| Mg–O | 2.121 | 1 | 0.0048 | 0.0051 | 0.0064 | 0.0082 | 0.0113 | 0.0145 | 60% |
| Mg–O | 2.130 | 1 | 0.0047 | 0.0050 | 0.0060 | 0.0075 | 0.0102 | 0.0131 | 68% |
| Mg–O | 2.141 | 1 | 0.0054 | 0.0057 | 0.0072 | 0.0093 | 0.0128 | 0.0166 | 63% |
| Mg–O | 2.158 | 1 | 0.0054 | 0.0058 | 0.0073 | 0.0095 | 0.0131 | 0.0170 | 57% |
| Mg–O | 2.170 | 1 | 0.0052 | 0.0058 | 0.0075 | 0.0097 | 0.0135 | 0.0175 | 51% |
| Mg–O | 2.185 | 1 | 0.0058 | 0.0063 | 0.0081 | 0.0107 | 0.0149 | 0.0193 | 56% |
| Mg–O | 2.309 | 1 | 0.0080 | 0.0099 | 0.0149 | 0.0207 | 0.0300 | 0.0395 | 40% |
| Mg–O | 2.324 | 1 | 0.0081 | 0.0101 | 0.0153 | 0.0214 | 0.0309 | 0.0407 | 25% |
| Mg–O | 2.381 | 1 | 0.0075 | 0.0098 | 0.0150 | 0.0210 | 0.0304 | 0.0400 | 30% |
| Sb–O | 1.946 | 1 | 0.0018 | 0.0019 | 0.0020 | 0.0022 | 0.0027 | 0.0033 | 89% |
| Sb–O | 1.953 | 1 | 0.0019 | 0.0019 | 0.0020 | 0.0022 | 0.0027 | 0.0032 | 92% |
| Sb–O | 1.954 | 1 | 0.0018 | 0.0019 | 0.0020 | 0.0022 | 0.0027 | 0.0032 | 90% |
| Sb–O | 1.961 | 1 | 0.0019 | 0.0019 | 0.0021 | 0.0023 | 0.0028 | 0.0035 | 89% |
| Sb–O | 1.965 | 1 | 0.0019 | 0.0020 | 0.0021 | 0.0024 | 0.0029 | 0.0035 | 88% |
| Sb–O | 1.982 | 1 | 0.0020 | 0.0020 | 0.0021 | 0.0024 | 0.0030 | 0.0036 | 91% |
| Sb–O | 2.004 | 1 | 0.0022 | 0.0022 | 0.0024 | 0.0027 | 0.0034 | 0.0041 | 87% |
| Sb–O | 2.013 | 1 | 0.0021 | 0.0022 | 0.0024 | 0.0028 | 0.0035 | 0.0044 | 87% |
| Sb–O | 2.029 | 1 | 0.0022 | 0.0023 | 0.0025 | 0.0029 | 0.0037 | 0.0046 | 86% |
| Sb–O | 2.129 | 1 | 0.0030 | 0.0034 | 0.0043 | 0.0055 | 0.0075 | 0.0097 | 73% |
| Mg–S | 2.489 | 1 | 0.0041 | 0.0043 | 0.0055 | 0.0071 | 0.0099 | 0.0128 | 77% |
| Mg–S | 2.782 | 1 | 0.0074 | 0.0100 | 0.0162 | 0.0231 | 0.0339 | 0.0448 | 48% |
| Sb–S | 2.363 | 1 | 0.0019 | 0.0019 | 0.0023 | 0.0028 | 0.0038 | 0.0049 | 87% |
| Sb–S | 2.374 | 1 | 0.0019 | 0.0019 | 0.0023 | 0.0028 | 0.0038 | 0.0049 | 88% |

Where a shell is narrow, a measurement sees its thermal σ² and the static variance of its lengths added together. By kind, and split at any gap of over 0.2 Å, these are:

| Pair | Contacts in the primitive cell | Mean length (Å) | Static variance (Å²) | Thermal σ² at 20 K (Å²) | At 300 K | Range of lengths (Å) | Range of σ² at 300 K |
| --- | --- | --- | --- | --- | --- | --- | --- |
| Mg–O | 26 | 2.088 | 0.0126 | 0.0046 | 0.0081 | 1.954 to 2.381 | 0.0040 to 0.0214 |
| Sb–O | 10 | 1.994 | 0.0028 | 0.0021 | 0.0028 | 1.946 to 2.129 | 0.0022 to 0.0055 |
| Mg–S from 2.49 Å | 1 | 2.489 | 0.0000 | 0.0041 | 0.0071 | 2.489 to 2.489 | 0.0071 to 0.0071 |
| Mg–S from 2.78 Å | 1 | 2.782 | 0.0000 | 0.0074 | 0.0231 | 2.782 to 2.782 | 0.0231 to 0.0231 |
| Sb–S | 2 | 2.369 | 0.0000 | 0.0019 | 0.0028 | 2.363 to 2.374 | 0.0028 to 0.0028 |

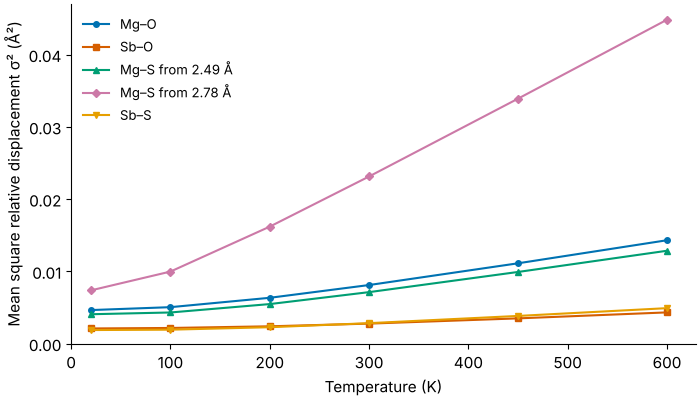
The mean σ² of each kind of near contact in F1. A stiff bond has a small value that rises slowly.

#### Pair distribution

Every pair within 13.5 Å adds a Gaussian of variance σ² at its distance. With ρᵢⱼ(r) the pairs of two elements per Å and per atom, each counted from both of its atoms, ρ the atoms per Å³ and w an element's weight, G(r) = Σ wᵢ·wⱼ·ρᵢⱼ(r)/(⟨w⟩²·r) − 4πr·ρ. Here ρ = 1/16.794. For X-rays w is taken as the atomic number, and for neutrons it is the natural element's scattering length in pymatgen's table. At 300 K, in 1/Å²:

| r (Å) | X-rays | neutrons |
| --- | --- | --- |
| 1.20 | −0.90 | −0.90 |
| 1.30 | −0.97 | −0.97 |
| 1.40 | −1.05 | −1.05 |
| 1.50 | −1.12 | −1.12 |
| 1.60 | −1.20 | −1.20 |
| 1.70 | −1.27 | −1.27 |
| 1.80 | −1.31 | −1.23 |
| 1.90 | 0.67 | 1.91 |
| 2.00 | 3.20 | 6.55 |
| 2.10 | 0.08 | 2.69 |
| 2.20 | −0.97 | 0.36 |
| 2.30 | −0.80 | −0.75 |
| 2.40 | −0.36 | −1.04 |
| 2.50 | −1.59 | −1.28 |
| 2.60 | −1.63 | −0.42 |
| 2.70 | −1.52 | 0.55 |
| 2.80 | −1.35 | 0.27 |
| 2.90 | −1.02 | 0.20 |
| 3.00 | −0.66 | 0.55 |
| 3.10 | −0.10 | 0.92 |
| 3.20 | 0.08 | 1.15 |
| 3.30 | 0.07 | 1.06 |
| 3.40 | −0.10 | 0.52 |
| 3.50 | 0.43 | 0.41 |
| 3.60 | 1.20 | 0.36 |
| 3.70 | 1.52 | 0.20 |
| 3.80 | 0.58 | −0.09 |
| 3.90 | −0.52 | −0.43 |
| 4.00 | −0.68 | −0.38 |
| 4.10 | −0.33 | −0.39 |
| 4.20 | −0.10 | −0.66 |
| 4.30 | −0.25 | −0.75 |
| 4.40 | −0.52 | −0.59 |
| 4.50 | −0.34 | −0.39 |
| 4.60 | 0.49 | −0.15 |
| 4.70 | 1.20 | −0.01 |
| 4.80 | 1.44 | 0.53 |
| 4.90 | 1.04 | 0.73 |
| 5.00 | 0.36 | 0.13 |
| 5.10 | 0.38 | 0.00 |
| 5.20 | 0.78 | 0.49 |
| 5.30 | 0.24 | 0.30 |
| 5.40 | −0.58 | −0.26 |
| 5.50 | −0.24 | −0.53 |
| 5.60 | 0.23 | −0.70 |
| 5.70 | 0.63 | −0.79 |
| 5.80 | 0.92 | −0.79 |
| 5.90 | 0.29 | −0.99 |
| 6.00 | 0.10 | −0.96 |
| 6.10 | 0.32 | −0.45 |
| 6.20 | 0.31 | 0.24 |
| 6.30 | −0.14 | 0.44 |
| 6.40 | −0.48 | 0.13 |
| 6.50 | −0.54 | −0.29 |
| 6.60 | −0.64 | −0.55 |
| 6.70 | −0.84 | −0.69 |
| 6.80 | −0.72 | −0.70 |
| 6.90 | −0.69 | −0.78 |
| 7.00 | −0.86 | −0.87 |
| 7.10 | −0.88 | −0.99 |
| 7.20 | −0.68 | −1.12 |
| 7.30 | −0.45 | −0.95 |
| 7.40 | −0.67 | −0.58 |
| 7.50 | −1.06 | −0.32 |
| 7.60 | −1.05 | −0.24 |
| 7.70 | −0.72 | −0.34 |
| 7.80 | −0.33 | −0.34 |
| 7.90 | 0.38 | 0.13 |
| 8.00 | 1.54 | 0.87 |

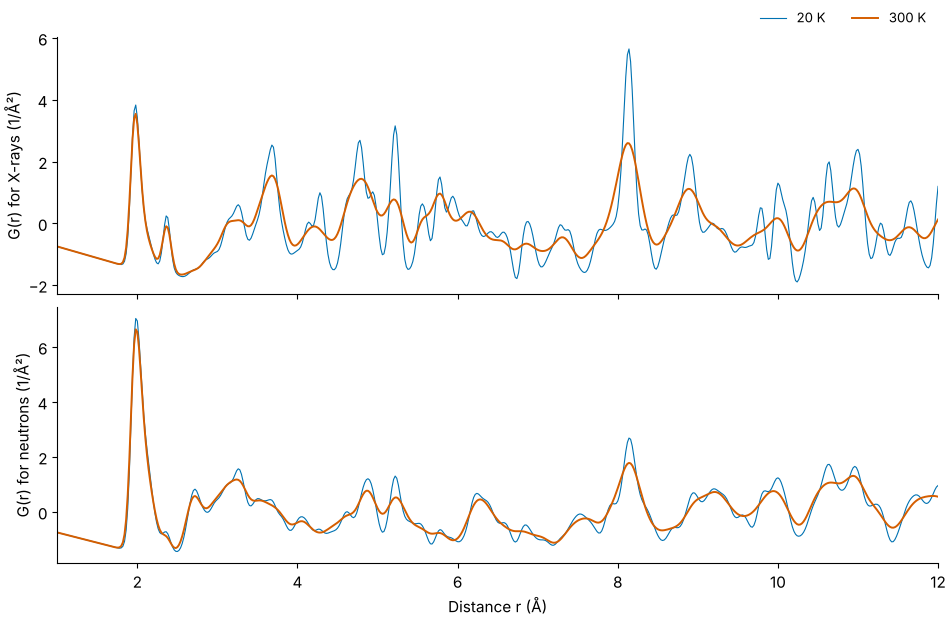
The reduced pair distribution function of F1 at 20 and 300 K, weighted for X-rays and for neutrons. The peaks' widths come from harmonic vibration alone, with no instrument's blur.

#### Kinetic energies and isotopes

An atom's kinetic energy K is half of its share of every mode's energy, and its mean force constant is its mass times its mean square angular frequency. K exceeds the classical 3kT/2 by an amount that, when hot, goes as the force constant over the mass, so among one element's sites the stiffest draws the heavy isotopes most. Modes too soft to count elsewhere are given their classical energy here. For a nominal isotope one unit heavier than the element's mean mass m, whether or not it has one, ln β = (K/kT − 3/2)/(m + 1), to first order in the mass. For the first site below at 300 K that is (55.527/25.852 − 1.5)/(16.00 + 1) = 38.11×10⁻³. Between two phases at equilibrium the difference of their 1000 ln β is the vibrational part of the fractionation, per thousand. In the heaviest elements the nucleus's size matters more.

| Element | Atoms | Nearest neighbour (Å) | K at 20 K (meV) | K at 300 K | K at 600 K | Force constant (N/m) | 1000 ln β at 300 K | At 600 K |
| --- | --- | --- | --- | --- | --- | --- | --- | --- |
| O | 1 | 1.981 | 43.713 | 55.527 | 86.687 | 239 | 38.11 | 10.39 |
| O | 1 | 1.988 | 42.696 | 54.555 | 86.076 | 222 | 35.90 | 9.69 |
| O | 1 | 1.961 | 40.454 | 54.037 | 85.911 | 220 | 34.72 | 9.51 |
| O | 1 | 1.994 | 40.478 | 53.351 | 85.430 | 206 | 33.16 | 8.96 |
| O | 1 | 1.954 | 42.321 | 54.969 | 86.393 | 232 | 36.84 | 10.05 |
| O | 1 | 2.029 | 37.055 | 51.262 | 84.246 | 174 | 28.41 | 7.61 |
| O | 1 | 1.953 | 41.360 | 54.096 | 85.892 | 218 | 34.86 | 9.48 |
| O | 1 | 1.954 | 43.795 | 55.656 | 86.800 | 243 | 38.41 | 10.52 |
| O | 1 | 1.946 | 43.614 | 55.723 | 86.888 | 246 | 38.56 | 10.62 |
| Mg | 1 | 2.023 | 30.067 | 47.054 | 81.885 | 170 | 12.65 | 3.31 |
| Mg | 1 | 1.954 | 30.345 | 47.674 | 82.260 | 185 | 13.60 | 3.60 |
| Mg | 1 | 1.970 | 31.703 | 47.986 | 82.401 | 190 | 14.08 | 3.70 |
| Mg | 1 | 1.973 | 31.518 | 47.728 | 82.249 | 184 | 13.68 | 3.59 |
| Mg | 1 | 1.988 | 28.265 | 46.190 | 81.421 | 151 | 11.33 | 2.95 |
| S | 1 | 2.374 | 20.028 | 43.039 | 79.755 | 113 | 4.99 | 1.29 |
| S | 1 | 2.363 | 18.646 | 42.601 | 79.530 | 102 | 4.47 | 1.16 |
| Sb | 1 | 1.961 | 15.715 | 42.147 | 79.342 | 353 | 1.06 | 0.28 |
| Sb | 1 | 1.946 | 14.951 | 41.790 | 79.151 | 315 | 0.95 | 0.25 |
| Sb | 1 | 1.953 | 14.442 | 41.654 | 79.069 | 298 | 0.91 | 0.24 |
| Sb | 1 | 1.982 | 14.545 | 41.652 | 79.062 | 296 | 0.91 | 0.24 |

### Limits

The motion is harmonic, so the peaks are symmetric. These values have no error bar of their own. With the force constants interpolated between the supercell's own wave vectors, F1 has imaginary modes down to 0.27i THz, which are left out of any sum that meets them. At q = (0, 1/8, 0) in the conventional cell's reciprocal axes, interpolation gives 0.27i THz, and a supercell that holds that wave vector gives 0.26 THz. So that mode is an artefact of the interpolation. No separate long-range electric term is added to the phonons, so the splitting of longitudinal from transverse optical modes is missing at Γ and rough near it.

## Optical properties of Mg5Sb4S2O9 in polymorph F1

Values are for ordering F1-1 (P1) alone. It stands for 100% of this polymorph's weight at 300 K, which includes any orderings that have no DFT of their own.

#### Set-up

The cell has 20 atoms, and these vectors in Å, which fix the axes x, y and z and all fractional coordinates: a₁ = (5.2247, 0.0042, 0.0381); a₂ = (-2.5480, 7.6908, -0.0619); a₃ = (-0.5722, -3.0492, 8.2861). The ground state is that of r²SCAN+rVV10 in VASP, at 600 eV on a 5×3×3 mesh, with 136 valence electrons.

```
       N       E                     dE             d eps       ncg     rms          rms(c)
DAV:   1    -0.229313043741E+03   -0.22931E+03   -0.72591E+00  7560   0.400E+01    0.451E+00
DAV:   2    -0.228836235362E+03    0.47681E+00   -0.16285E+00  7664   0.284E+01    0.124E+00
DAV:   3    -0.228859178281E+03   -0.22943E-01   -0.50776E-01  7912   0.675E+00    0.110E+00
DAV:   4    -0.228854359464E+03    0.48188E-02   -0.39755E-02  7880   0.265E+00    0.823E-01
DAV:   5    -0.228856240640E+03   -0.18812E-02   -0.81232E-03  7832   0.178E+00    0.257E-01
DAV:   6    -0.228854994839E+03    0.12458E-02   -0.51834E-03  7800   0.142E+00    0.716E-02
DAV:   7    -0.228855019707E+03   -0.24868E-04   -0.14171E-03  7728   0.314E-01    0.501E-02
DAV:   8    -0.228855035239E+03   -0.15532E-04   -0.19098E-04  6456   0.218E-01    0.420E-02
DAV:   9    -0.228854995612E+03    0.39627E-04   -0.15131E-04  6256   0.124E-01    0.214E-02
DAV:  10    -0.228854987139E+03    0.84725E-05   -0.12943E-05  3656   0.764E-02    0.768E-03
DAV:  11    -0.228854986498E+03    0.64122E-06   -0.78230E-06  3208   0.718E-02
   1 F= -.22885499E+03 E0= -.22885499E+03  d E =-.680174E-25
```

Its density was then held while many empty bands were found on other meshes. ε₂ is the sum of the squared dipoles of all the vertical transitions at each energy, integrated by tetrahedra, and ε₁ follows from it by the Kramers–Kronig relation. This treats electrons and holes as independent, so it has no excitons, no local fields and no transitions that need a phonon. These are the optical run's main settings.

```
ENCUT = 600
NBANDS = 174
ISMEAR = -5
SIGMA = 0.03
METAGGA = R2SCAN
LUSE_VDW = True
BPARAM = 11.95
CPARAM = 0.0093
ICHARG = 11
LOPTICS = True
OMEGAMAX = 120
NEDOS = 12001
CSHIFT = 1e-06
```

#### Convergence

On the 4×3×3 mesh VASP's real part begins with the static tensor:

```
  frequency dependent      REAL DIELECTRIC FUNCTION (independent particle, no local field effects) density-density
     E(ev)        X           Y           Z          XY          YZ          ZX
    0.000000    4.339738    5.219486    4.219176    0.174269   -0.189946   -0.032496
```

On the 6×4×4 mesh VASP's real part begins with the static tensor:

```
  frequency dependent      REAL DIELECTRIC FUNCTION (independent particle, no local field effects) density-density
     E(ev)        X           Y           Z          XY          YZ          ZX
    0.000000    4.339875    5.219856    4.219956    0.175498   -0.188194   -0.033572
```

| Mesh | Distinct points | Bands | Complete to (eV) | Least direct gap (eV) | ε₁(0) along x | Along y | Along z | Mean |
| --- | --- | --- | --- | --- | --- | --- | --- | --- |
| 4×3×3 | 19 | 176 | 25.03 | 2.708 | 4.340 | 5.220 | 4.219 | 4.593 |
| 6×4×4 | 52 | 176 | 24.77 | 2.632 | 4.340 | 5.220 | 4.220 | 4.593 |

A run is complete up to its top band's lowest level, measured from the valence top. VASP rounds the number of bands up to suit its processors, so two meshes can have unlike numbers. The finer mesh is the one used from here on. As a check, the static limit was also summed directly from the dipoles at the mesh's points, as ε = 1 + (8π e²/V) Σ w r²/ΔE, where r² is the squared dipole as a mean over x, y and z, with e² = 14.400 eV Å, V = 332.52 Å³ and w each point's weight with its spins. That gives 4.596, against 4.593 from VASP. Up to 22 eV, where both runs are complete, this sum is 4.527 on the coarser mesh and 4.526 on the finer. The table shows how this sum and the oscillator strengths build up with the transitions' energy.

| Up to (eV) | ε₁(0) so far | Electrons' worth of strength |
| --- | --- | --- |
| 3 | 1.038 | 0.08 |
| 4 | 1.560 | 1.70 |
| 5 | 2.188 | 4.74 |
| 6 | 2.709 | 8.52 |
| 7 | 3.084 | 12.33 |
| 8 | 3.385 | 16.39 |
| 9 | 3.614 | 20.37 |
| 10 | 3.787 | 24.12 |
| 12 | 4.042 | 31.50 |
| 14 | 4.236 | 39.34 |
| 16 | 4.363 | 46.21 |
| 18 | 4.442 | 51.65 |
| 20 | 4.493 | 56.02 |
| 22 | 4.526 | 59.53 |
| 24 | 4.547 | 62.18 |
| 26 | 4.561 | 64.31 |
| 28 | 4.569 | 65.68 |
| 30 | 4.572 | 66.22 |
| all | 4.596 | 77.43 |

A complete set of bands would give about the cell's 136 electrons, so 59 are missing, all in transitions above 24.77 eV. One electron's strength at the energy ΔE adds (4π e² ħ²/mV)/ΔE² = 4.15 eV²/ΔE² to the static permittivity. So the permittivity here is too low, by at most 59 × 4.15/24.77² = 0.40, and by less as far as those transitions lie higher.

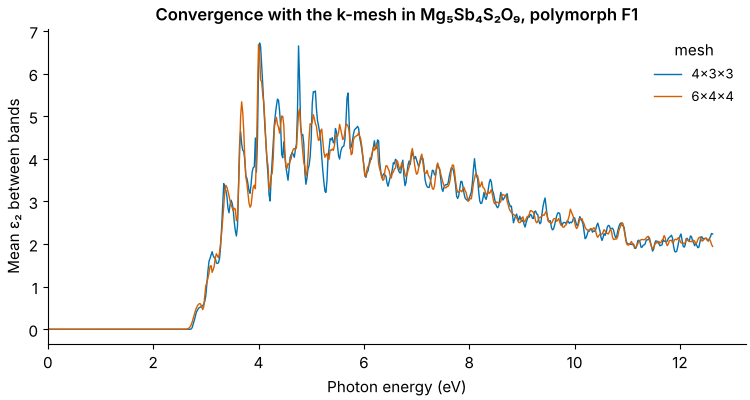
The mean ε₂ of transitions between bands on each k-mesh, as calculated, with no shift and no further smoothing.

#### The gap

The band edges were sought on the finer mesh and in a further run at the held density, at Γ and at the band edges' own points. These are VASP's levels in eV round the gap, where the edges and the least direct gap lie.

```
 k-point     1 :       0.5000    0.5000    0.0000
  band No.  band energies     occupation
     67       2.4709      2.00000
     68       2.9429      2.00000
     69       5.5755      0.00000
     70       5.7505      0.00000
 k-point     2 :       0.5000    0.0000    0.0000
  band No.  band energies     occupation
     67       2.5544      2.00000
     68       2.8036      2.00000
     69       5.5118      0.00000
     70       6.0921      0.00000
```

So r²SCAN+rVV10 has the valence top at (0.5, 0.5, 0) and the conduction bottom at (0.5, 0, 0), and its gap is 5.5118 − 2.9429 = 2.569 eV. The least direct gap is 2.633 eV, at (0.5, 0.5, 0).

A semilocal functional tends to make gaps too narrow, so the levels were calculated again in the hybrid HSE06. A gap needs fewer k-points than a spectrum does. It was run at 500 eV on a 4×3×2 mesh, with the band edges' own points added at no weight where the mesh lacks them. r²SCAN was run first with the same settings and no rVV10, to give the starting orbitals and a gap to compare with.

```
 k-point    15 :      -0.5000    0.5000    0.0000
  band No.  band energies     occupation
     67       2.4916      2.00000
     68       2.9618      2.00000
     69       5.6322      0.00000
     70       5.8252      0.00000
 k-point     3 :       0.5000    0.0000    0.0000
  band No.  band energies     occupation
     67       2.5736      2.00000
     68       2.8252      2.00000
     69       5.5840      0.00000
     70       6.1494      0.00000
```

Its gap is 5.5840 − 2.9618 = 2.622 eV, and its least direct gap among these few points 2.670 eV. The hybrid then took these settings and cycles.

```
ENCUT = 500
NBANDS = 80
GGA = PE
LHFCALC = True
HFSCREEN = 0.20787
PRECFOCK = Fast
```

```
       N       E                     dE             d eps       ncg     rms          rms(c)
DAV:   1    -0.137974464164E+03   -0.13797E+03   -0.25940E+00  4344   0.150E+01    0.712E-01
DAV:   2    -0.138006680215E+03   -0.32216E-01   -0.23916E-01  4270   0.684E+00    0.818E-01
DAV:   3    -0.138006145804E+03    0.53441E-03   -0.25081E-02  4080   0.158E+00    0.688E-01
DAV:   4    -0.138005386125E+03    0.75968E-03   -0.45023E-03  3308   0.675E-01    0.509E-01
DAV:   5    -0.138004881872E+03    0.50425E-03   -0.81192E-04  1812   0.512E-01    0.383E-01
DAV:   6    -0.138004582759E+03    0.29911E-03   -0.89612E-04  1724   0.644E-01    0.288E-01
DAV:   7    -0.138004449151E+03    0.13361E-03   -0.90902E-04  1644   0.523E-01
   1 F= -.13800445E+03 E0= -.13800445E+03  d E =-.267510E-31
```

These are its levels at every point that was run.

```
 k-point     1 :       0.0000    0.0000    0.0000
  band No.  band energies     occupation
     67       2.0343      2.00000
     68       2.3140      2.00000
     69       6.2410      0.00000
     70       6.3114      0.00000
 k-point     2 :       0.2500    0.0000    0.0000
  band No.  band energies     occupation
     67       2.1161      2.00000
     68       2.2397      2.00000
     69       6.0282      0.00000
     70       6.2784      0.00000
 k-point     3 :       0.5000    0.0000    0.0000
  band No.  band energies     occupation
     67       2.1528      2.00000
     68       2.4040      2.00000
     69       5.8097      0.00000
     70       6.3594      0.00000
 k-point     4 :       0.0000    0.3333    0.0000
  band No.  band energies     occupation
     67       1.9569      2.00000
     68       2.1840      2.00000
     69       6.1316      0.00000
     70       6.3551      0.00000
 k-point     5 :       0.2500    0.3333    0.0000
  band No.  band energies     occupation
     67       2.1531      2.00000
     68       2.2197      2.00000
     69       5.9726      0.00000
     70       6.2419      0.00000
 k-point     6 :       0.5000    0.3333    0.0000
  band No.  band energies     occupation
     67       2.1204      2.00000
     68       2.5251      2.00000
     69       5.9378      0.00000
     70       6.0407      0.00000
 k-point     7 :      -0.2500    0.3333    0.0000
  band No.  band energies     occupation
     67       2.1355      2.00000
     68       2.3301      2.00000
     69       5.9313      0.00000
     70       6.2783      0.00000
 k-point     8 :       0.0000    0.0000    0.5000
  band No.  band energies     occupation
     67       2.0917      2.00000
     68       2.3360      2.00000
     69       6.1306      0.00000
     70       6.2981      0.00000
 k-point     9 :       0.2500    0.0000    0.5000
  band No.  band energies     occupation
     67       2.1906      2.00000
     68       2.2488      2.00000
     69       5.9797      0.00000
     70       6.2951      0.00000
 k-point    10 :       0.5000    0.0000    0.5000
  band No.  band energies     occupation
     67       2.0811      2.00000
     68       2.3120      2.00000
     69       5.8228      0.00000
     70       6.3637      0.00000
 k-point    11 :       0.0000    0.3333    0.5000
  band No.  band energies     occupation
     67       2.1171      2.00000
     68       2.2167      2.00000
     69       6.1206      0.00000
     70       6.4782      0.00000
 k-point    12 :       0.2500    0.3333    0.5000
  band No.  band energies     occupation
     67       2.0489      2.00000
     68       2.2529      2.00000
     69       6.0315      0.00000
     70       6.1927      0.00000
 k-point    13 :       0.5000    0.3333    0.5000
  band No.  band energies     occupation
     67       2.2097      2.00000
     68       2.3517      2.00000
     69       5.8646      0.00000
     70       6.1631      0.00000
 k-point    14 :      -0.2500    0.3333    0.5000
  band No.  band energies     occupation
     67       2.2079      2.00000
     68       2.2790      2.00000
     69       5.8588      0.00000
     70       6.3702      0.00000
 k-point    15 :      -0.5000    0.5000    0.0000
  band No.  band energies     occupation
     67       2.0771      2.00000
     68       2.5612      2.00000
     69       5.8312      0.00000
     70       6.0636      0.00000
```

The valence top lies at (-0.5, 0.5, 0) and the conduction bottom at (0.5, 0, 0), so the gap is 5.8097 − 2.5612 = 3.249 eV. Among these points the least direct gap is 3.270 eV, at (-0.5, 0.5, 0). At the same settings the hybrid thus changes the gap by +0.626 eV. Those settings, with no rVV10, a lower cutoff and fewer points, take the gap from r²SCAN+rVV10's 2.569 to 2.622 eV, which no error bar here covers. Against the gap of the spectrum's own bands, HSE06's lies 3.2485 − 2.5689 = 0.6796 eV higher. Moving all their empty levels up by that puts their least direct gap at 2.633 + 0.680 = 3.31 eV.

For an error bar both were run again on a 3×2×2 mesh. First r²SCAN, then HSE06:

```
 k-point     9 :      -0.5000    0.5000    0.0000
  band No.  band energies     occupation
     67       2.4919      2.00000
     68       2.9618      2.00000
     69       5.6321      0.00000
     70       5.8255      0.00000
 k-point    10 :       0.5000    0.0000    0.0000
  band No.  band energies     occupation
     67       2.5741      2.00000
     68       2.8251      2.00000
     69       5.5843      0.00000
     70       6.1495      0.00000
```

```
 k-point     9 :      -0.5000    0.5000    0.0000
  band No.  band energies     occupation
     67       2.0775      2.00000
     68       2.5613      1.99987
     69       5.8322      0.00000
     70       6.0643      0.00000
 k-point    10 :       0.5000    0.0000    0.0000
  band No.  band energies     occupation
     67       2.1532      2.00000
     68       2.4040      2.00000
     69       5.8105      0.00000
     70       6.3602      0.00000
```

Here the gaps are 5.5843 − 2.9618 = 2.622 eV and 5.8105 − 2.5613 = 3.249 eV, so the hybrid's change is +0.627 eV. HSE06's gaps on the two meshes differ by |3.2485 − 3.2492| = 0.0007 eV.

Heavy atoms' orbitals make up part of the band edges, so r²SCAN was also run with spinors and spin–orbit coupling, self-consistently on a 3×2×2 mesh with the band edges' own points added. These are the edges without the coupling, and then with it, where each level holds one electron.

```
 k-point     9 :      -0.5000    0.5000    0.0000
  band No.  band energies     occupation
     67       2.4919      2.00000
     68       2.9618      1.99994
     69       5.6320      0.00000
     70       5.8255      0.00000
 k-point    10 :       0.5000    0.0000    0.0000
  band No.  band energies     occupation
     67       2.5741      2.00000
     68       2.8251      2.00000
     69       5.5843      0.00000
     70       6.1495      0.00000
```

```
 k-point    13 :      -0.5000    0.5000    0.0000
  band No.  band energies     occupation
    133       2.4893      1.00000
    134       2.4893      1.00000
    135       2.9585      0.99993
    136       2.9585      0.99993
    137       5.6151      0.00000
    138       5.6151      0.00000
    139       5.8117      0.00000
    140       5.8117      0.00000
 k-point    14 :       0.5000    0.0000    0.0000
  band No.  band energies     occupation
    133       2.5706      1.00000
    134       2.5706      1.00000
    135       2.8225      1.00000
    136       2.8225      1.00000
    137       5.5744      0.00000
    138       5.5744      0.00000
    139       6.1333      0.00000
    140       6.1333      0.00000
```

The gap goes from 5.5843 − 2.9618 = 2.622 eV to 5.5744 − 2.9585 = 2.616 eV, a change of -0.007 eV. Added to HSE06's gap, that gives 3.24 eV. The spectrum below leaves the coupling out.

#### Which transitions are allowed

A transition's oscillator strength along an axis is f = ΔE |r|² / (ħ²/2m), with r the dipole between its two states, read from VASP's file WAVEDER. It is added up over degenerate levels, for one spin. ħ²/2m is 3.810 eV Å². Here and below, physical constants are CODATA's. V1 is the highest filled band and C1 the lowest empty one. Here a transition counts as allowed if f reaches 0.05 along some axis, as forbidden if it stays under 0.001, and as weak in between. These are the lowest at the points of the further run, among those from at most the 11 highest filled bands to at most the 7 lowest empty ones, with r²SCAN+rVV10's own energies.

At (0.5, 0.5, 0):

| ΔE (eV) | From | To | r² along x, y, z (Å²) | f along x | f along y | f along z | Kind |
| --- | --- | --- | --- | --- | --- | --- | --- |
| 2.633 | V1 (O p 37%, S p 31%, Sb s 16% and Sb p 11%) | C1 (Sb p 47% and O p 30%) | 0.0019, 0.2847, 0.0167 | 0.0013 | 0.1967 | 0.0115 | allowed |
| 2.808 | V1 (O p 37%, S p 31%, Sb s 16% and Sb p 11%) | C2 (Sb p 44% and O p 30%) | 0.0037, 0.1123, 0.0442 | 0.0027 | 0.0827 | 0.0326 | allowed |
| 3.105 | V2 (O p 34%, S p 27%, Sb p 19% and Sb s 15%) | C1 (Sb p 47% and O p 30%) | 0.0018, 0.1289, 0.0156 | 0.0015 | 0.1050 | 0.0127 | allowed |
| 3.273 | V3 (S p 51% and O p 30%) | C1 (Sb p 47% and O p 30%) | 0.0001, 0.0170, 0.0044 | 0.0001 | 0.0146 | 0.0038 | weak |
| 3.278 | V1 (O p 37%, S p 31%, Sb s 16% and Sb p 11%) | C3 (Sb p 49% and O p 21%) | 0.3266, 0.7084, 0.0008 | 0.2810 | 0.6095 | 0.0007 | allowed |
| 3.280 | V2 (O p 34%, S p 27%, Sb p 19% and Sb s 15%) | C2 (Sb p 44% and O p 30%) | 0.0484, 0.0202, 0.0011 | 0.0416 | 0.0174 | 0.0010 | weak |
| 3.448 | V3 (S p 51% and O p 30%) | C2 (Sb p 44% and O p 30%) | 0.0193, 0.1791, 0.0928 | 0.0175 | 0.1620 | 0.0839 | allowed |
| 3.519 | V1 (O p 37%, S p 31%, Sb s 16% and Sb p 11%) | C4 (Sb p 48% and O p 28%) | 0.1966, 0.0129, 0.0257 | 0.1816 | 0.0119 | 0.0237 | allowed |
| 3.647 | V4 (O p 38%, S p 24% and Sb p 22%) | C1 (Sb p 47% and O p 30%) | 0.0910, 0.0239, 0.0018 | 0.0871 | 0.0229 | 0.0017 | allowed |
| 3.750 | V2 (O p 34%, S p 27%, Sb p 19% and Sb s 15%) | C3 (Sb p 49% and O p 21%) | 0.0177, 0.7992, 0.0437 | 0.0174 | 0.7866 | 0.0430 | allowed |
| 3.822 | V4 (O p 38%, S p 24% and Sb p 22%) | C2 (Sb p 44% and O p 30%) | 0.0002, 0.2370, 0.0327 | 0.0002 | 0.2377 | 0.0328 | allowed |
| 3.918 | V3 (S p 51% and O p 30%) | C3 (Sb p 49% and O p 21%) | 0.0158, 0.0623, 0.1483 | 0.0162 | 0.0641 | 0.1525 | allowed |

At (0.5, 0, 0):

| ΔE (eV) | From | To | r² along x, y, z (Å²) | f along x | f along y | f along z | Kind |
| --- | --- | --- | --- | --- | --- | --- | --- |
| 2.708 | V1 (O p 41%, S p 31% and Sb s 14%) | C1 (Sb p 41% and O p 33%) | 0.0476, 0.1034, 0.0730 | 0.0339 | 0.0735 | 0.0519 | allowed |
| 2.957 | V2 (O p 38%, S p 27%, Sb p 17% and Sb s 13%) | C1 (Sb p 41% and O p 33%) | 0.0787, 0.1068, 0.0143 | 0.0611 | 0.0829 | 0.0111 | allowed |
| 3.228 | V3 (O p 43% and S p 42%) | C1 (Sb p 41% and O p 33%) | 0.0867, 0.0116, 0.0002 | 0.0734 | 0.0098 | 0.0001 | allowed |
| 3.289 | V1 (O p 41%, S p 31% and Sb s 14%) | C2 (Sb p 37%, O p 26%, S p 11% and Sb s 10%) | 0.0479, 0.0013, 0.0117 | 0.0414 | 0.0011 | 0.0101 | weak |
| 3.538 | V2 (O p 38%, S p 27%, Sb p 17% and Sb s 13%) | C2 (Sb p 37%, O p 26%, S p 11% and Sb s 10%) | 0.0549, 0.0303, 0.0130 | 0.0510 | 0.0281 | 0.0120 | allowed |
| 3.554 | V4 (O p 41%, S p 35% and Sb p 13%) | C1 (Sb p 41% and O p 33%) | 0.0148, 0.4494, 0.0007 | 0.0138 | 0.4192 | 0.0007 | allowed |
| 3.791 | V1 (O p 41%, S p 31% and Sb s 14%) | C3 (Sb p 45% and O p 25%) | 0.5688, 0.0445, 0.0960 | 0.5659 | 0.0443 | 0.0955 | allowed |
| 3.808 | V3 (O p 43% and S p 42%) | C2 (Sb p 37%, O p 26%, S p 11% and Sb s 10%) | 0.0029, 0.0062, 0.0126 | 0.0029 | 0.0062 | 0.0126 | weak |
| 3.926 | V5 (O p 51%, S p 23% and Sb p 15%) | C1 (Sb p 41% and O p 33%) | 0.0204, 0.0355, 0.2050 | 0.0210 | 0.0366 | 0.2113 | allowed |
| 3.980 | V1 (O p 41%, S p 31% and Sb s 14%) | C4 (Sb p 60% and O p 22%) | 0.1320, 0.0640, 0.0222 | 0.1379 | 0.0669 | 0.0232 | allowed |
| 4.040 | V2 (O p 38%, S p 27%, Sb p 17% and Sb s 13%) | C3 (Sb p 45% and O p 25%) | 0.0013, 0.3425, 0.0016 | 0.0014 | 0.3632 | 0.0017 | allowed |
| 4.134 | V4 (O p 41%, S p 35% and Sb p 13%) | C2 (Sb p 37%, O p 26%, S p 11% and Sb s 10%) | 0.0537, 0.1026, 0.0708 | 0.0583 | 0.1114 | 0.0768 | allowed |

At Γ:

| ΔE (eV) | From | To | r² along x, y, z (Å²) | f along x | f along y | f along z | Kind |
| --- | --- | --- | --- | --- | --- | --- | --- |
| 3.321 | V1 (O p 29%, S p 24%, Sb p 22% and Sb s 18%) | C1 (Sb p 46%, O p 27% and Sb d 10%) | 0.0034, 0.6227, 0.0033 | 0.0030 | 0.5427 | 0.0029 | allowed |
| 3.349 | V1 (O p 29%, S p 24%, Sb p 22% and Sb s 18%) | C2 (Sb p 44% and O p 33%) | 0.0947, 0.7082, 0.0002 | 0.0832 | 0.6225 | 0.0002 | allowed |
| 3.523 | V2 (S p 45% and O p 31%) | C1 (Sb p 46%, O p 27% and Sb d 10%) | 0.0081, 0.0098, 0.0229 | 0.0075 | 0.0091 | 0.0212 | weak |
| 3.551 | V2 (S p 45% and O p 31%) | C2 (Sb p 44% and O p 33%) | 0.0131, 0.0166, 0.0026 | 0.0122 | 0.0155 | 0.0024 | weak |
| 3.638 | V1 (O p 29%, S p 24%, Sb p 22% and Sb s 18%) | C3 (Sb p 47%, O p 25% and Sb d 10%) | 0.0182, 0.7147, 0.0076 | 0.0174 | 0.6824 | 0.0073 | allowed |
| 3.784 | V3 (S p 43%, O p 30% and Sb p 13%) | C1 (Sb p 46%, O p 27% and Sb d 10%) | 0.0015, 0.5378, 0.0067 | 0.0015 | 0.5341 | 0.0066 | allowed |
| 3.812 | V3 (S p 43%, O p 30% and Sb p 13%) | C2 (Sb p 44% and O p 33%) | 0.0871, 0.0105, 0.0088 | 0.0872 | 0.0106 | 0.0088 | allowed |
| 3.840 | V2 (S p 45% and O p 31%) | C3 (Sb p 47%, O p 25% and Sb d 10%) | 0.1227, 0.0735, 0.0555 | 0.1236 | 0.0741 | 0.0559 | allowed |
| 3.930 | V1 (O p 29%, S p 24%, Sb p 22% and Sb s 18%) | C4 (Sb p 61% and O p 15%) | 0.1691, 0.2286, 0.0014 | 0.1745 | 0.2358 | 0.0014 | allowed |
| 4.033 | V4 (O p 46%, S p 24% and Sb p 13%) | C1 (Sb p 46%, O p 27% and Sb d 10%) | 0.2095, 0.0050, 0.0132 | 0.2218 | 0.0053 | 0.0139 | allowed |
| 4.061 | V4 (O p 46%, S p 24% and Sb p 13%) | C2 (Sb p 44% and O p 33%) | 0.0506, 0.1665, 0.0131 | 0.0540 | 0.1774 | 0.0140 | allowed |
| 4.101 | V3 (S p 43%, O p 30% and Sb p 13%) | C3 (Sb p 47%, O p 25% and Sb d 10%) | 0.1635, 0.1568, 0.0024 | 0.1760 | 0.1688 | 0.0026 | allowed |

The lowest transition, at (0.5, 0.5, 0), goes from O p 37%, S p 31%, Sb s 16% and Sb p 11% to Sb p 47% and O p 30%. It is allowed, with f = 0.197 along y.

#### The spectrum

These are rows of VASP's imaginary part, every 0.1 eV and then every 0.5, on the 6×4×4 mesh, from just under the gap, before any shift.

```
  frequency dependent IMAGINARY DIELECTRIC FUNCTION (independent particle, no local field effects) density-density
     E(ev)      X         Y         Z        XY        YZ        ZX
    2.400000    0.000000    0.000000    0.000000    0.000000    0.000000    0.000000
    2.500000    0.000000    0.000000    0.000000    0.000000    0.000000    0.000000
    2.600000    0.000000    0.000000    0.000000    0.000000    0.000000    0.000000
    2.700000    0.028029    0.125157    0.013669   -0.020425   -0.025106   -0.000240
    2.800000    0.318299    0.833774    0.136280   -0.250930   -0.148679    0.065512
    2.900000    0.556721    1.054517    0.180094   -0.275407   -0.154214    0.101138
    3.000000    0.880821    1.877866    0.359523    0.275612   -0.321794   -0.129832
    3.100000    1.263789    2.936023    0.420082    0.425648   -0.350277   -0.160068
    3.200000    1.295470    3.511519    0.527836    0.104406   -0.664837   -0.101895
    3.300000    2.135945    3.952509    0.678563    0.744937   -0.119352   -0.181544
    3.400000    2.695532    6.693068    0.626771    1.684060   -0.445945   -0.253866
    3.500000    3.028865    4.837115    0.721557    1.170581   -0.060993   -0.216080
    3.600000    2.619307    4.177502    0.706170    0.670687   -0.009493   -0.361081
    3.700000    3.617360   10.307963    1.397332    2.121962   -1.382623   -0.899385
    3.800000    3.087210    5.491872    1.049077    1.257095   -0.478611   -0.552649
    3.900000    2.747884    5.680274    1.573392    1.233418   -0.495700   -0.107585
    4.000000    4.115492   13.159455    3.188095   -0.734464    0.417224   -0.536659
    4.100000    3.931197    9.897112    2.238835    1.385214   -0.845693   -0.571973
    4.200000    2.903088    4.921348    1.680102    0.670285   -0.613994   -0.470742
    4.300000    4.186559    7.125852    3.162686    0.676015   -1.875455   -0.717372
    4.400000    3.351036    7.492192    2.853885   -0.531397   -0.791382   -0.262041
    4.500000    3.554353    6.040656    2.821995    1.061445   -0.443512   -0.691172
    4.600000    3.761131    5.339535    2.801603    0.110712   -0.303187    0.247911
    4.700000    3.987363    5.561710    3.186748   -0.627789   -0.803509    0.181586
    4.800000    4.695946    5.584336    3.795777    0.410022   -0.415913    0.052475
    4.900000    3.487017    4.511218    2.650071    0.469803   -0.814003    0.316351
    5.000000    4.527764    5.688619    4.134797    0.645244   -0.476819    0.444607
    5.100000    4.985841    5.821410    3.600562    0.246762   -0.122616   -0.066544
    5.200000    4.038204    5.785249    4.338832   -0.339559   -0.260779    0.028903
    5.300000    3.636140    4.232270    4.535468   -0.223990   -0.078508   -0.250483
    5.400000    4.047947    4.708121    4.052414   -0.160257   -0.286193   -0.012996
    5.500000    3.987256    4.877506    4.657158   -0.418858   -0.407955   -0.132601
    5.600000    3.282034    4.752761    5.214738   -0.207578   -0.309666   -0.054283
    5.700000    3.715375    4.576392    5.987641    0.086949   -0.303295    0.515814
    5.800000    3.722873    4.725390    5.019790    0.308102   -0.452206    0.383267
    5.900000    4.189680    4.746380    4.923125    0.351301   -0.457680    0.170185
    6.000000    3.391085    3.966501    4.077382    0.389512   -0.310780    0.139769
    6.100000    3.349668    3.489441    4.669287    0.146837   -0.142699    0.440817
    6.200000    3.819673    3.786701    4.942310   -0.035923   -0.015262    0.514762
    6.300000    3.635220    3.566546    4.091684    0.231410    0.075992    0.197042
    6.400000    3.335351    3.580657    4.258739    0.467831    0.269025    0.395975
    6.500000    3.665198    3.222819    3.879350    0.188546   -0.193935    0.428381
    6.600000    3.991369    3.200291    4.049405    0.223713   -0.255588    0.414021
    6.700000    3.724408    3.093299    4.611474    0.108181   -0.109034    0.346939
    6.800000    3.358109    3.076882    4.313023   -0.224802   -0.132041    0.249867
    6.900000    3.432016    3.628263    5.355577   -0.370905   -0.309236    0.040258
    7.000000    3.062217    3.147508    4.684436   -0.409998   -0.017690    0.051092
    7.100000    3.562009    3.730535    5.046342   -0.511478   -0.235419    0.130085
    7.200000    3.438076    3.331704    4.511563   -0.294009   -0.055913    0.083931
    7.300000    3.243327    3.117714    3.526978   -0.162858   -0.323373    0.167602
    7.400000    3.448815    3.656195    4.650276    0.057860   -0.445864    0.244822
    7.500000    2.825212    3.451638    4.077756    0.074011   -0.490671   -0.005473
    7.600000    2.697928    3.332690    4.026823    0.063576   -0.305049    0.211387
    7.700000    3.195923    3.538091    4.836691   -0.078616   -0.234396    0.335489
    7.800000    2.940274    2.497459    4.234719   -0.236477   -0.051637    0.206743
    7.900000    2.985838    2.734742    4.323220   -0.192300    0.169533    0.385706
    8.000000    2.934960    2.418176    3.728138   -0.183131    0.031395    0.295037
    8.100000    3.106180    2.725035    4.747174   -0.061676   -0.000806    0.246322
    8.200000    2.980355    2.339461    4.677477   -0.038086    0.020028    0.007427
    8.300000    3.005666    2.121229    4.672131   -0.087215    0.060085   -0.012684
    8.400000    3.099875    2.104945    4.436186   -0.122144   -0.186685   -0.103199
    8.500000    2.845460    2.033267    4.009688   -0.125251    0.118851   -0.231781
    8.600000    2.885236    1.879216    4.170704   -0.246662    0.250510   -0.201281
    8.700000    3.041342    1.956115    4.490987   -0.238785    0.368535    0.027475
    8.800000    2.677107    1.926939    3.603367   -0.071710    0.212851    0.015700
    8.900000    2.549196    1.965673    3.359650   -0.006098    0.328739   -0.110557
    9.000000    2.547667    2.022640    3.302721   -0.145445    0.120125   -0.043072
    9.100000    2.453280    1.890086    3.599254   -0.131507    0.321425    0.107098
    9.200000    2.627423    2.063165    3.610285   -0.151655    0.149431   -0.066119
    9.300000    2.366109    2.171001    3.013276   -0.047147    0.167372    0.016097
    9.400000    2.443859    2.319967    3.339462   -0.084003    0.224618    0.100192
    9.500000    2.464506    2.004297    3.132411   -0.177080    0.310424   -0.067679
    9.600000    2.592532    1.989738    3.184439   -0.172428    0.231447   -0.169723
    9.700000    2.545087    2.097055    3.210349   -0.221662    0.341893   -0.073128
    9.800000    2.324708    1.973840    2.877301   -0.198611    0.325557   -0.191998
    9.900000    2.681133    2.174670    3.164883   -0.252883    0.393859    0.073052
   10.000000    2.614082    1.830289    3.135736   -0.254330    0.360391    0.008815
   10.100000    2.619652    2.181038    3.113698   -0.288274    0.313362   -0.182925
   10.200000    2.288206    1.901291    2.975726   -0.114187    0.219398   -0.090362
   10.300000    2.407041    1.806478    2.811368   -0.103931    0.301876    0.057927
   10.400000    2.251299    1.884207    2.790798   -0.178496    0.316492   -0.108299
   10.500000    2.253606    1.762004    2.655351   -0.108502    0.264590    0.036646
   10.600000    2.385477    1.802547    2.575222   -0.100149    0.205619    0.089858
   10.700000    2.531217    1.848821    2.547593   -0.149595    0.198410   -0.123385
   10.800000    2.440580    1.709876    2.192686   -0.178338    0.164022   -0.004286
   10.900000    3.025087    2.004072    2.491310   -0.252765    0.231953   -0.157003
   11.000000    2.395019    1.522048    2.012905   -0.083462    0.156527    0.024553
   11.100000    2.292505    1.718694    1.996804   -0.055155    0.135238   -0.059220
   11.200000    2.205759    1.812939    1.989547   -0.023652    0.219232   -0.081465
   11.300000    2.412228    1.959354    1.936712    0.080845    0.150019   -0.056481
   11.400000    2.641275    2.002615    1.998552   -0.217763    0.205707   -0.117871
   11.500000    2.201444    1.778926    1.730421   -0.181627    0.159380   -0.088071
   11.600000    2.454075    1.948176    1.795598   -0.201312    0.099466   -0.024003
   11.700000    2.534880    2.207666    1.868174   -0.161119    0.201152   -0.006004
   11.800000    2.274148    2.191358    1.789105   -0.094815    0.097543   -0.043913
   11.900000    2.382700    2.263885    1.678417   -0.157596    0.098449   -0.016748
   12.000000    2.477636    2.133594    1.635976   -0.073559    0.120184   -0.013037
   12.100000    2.346550    2.095712    1.632740    0.007562    0.155160   -0.020515
   12.200000    2.370390    2.072867    1.748691    0.081796    0.144356   -0.106819
   12.300000    2.351310    2.042833    1.581080   -0.024081    0.103020   -0.168456
   12.400000    2.402293    2.307174    1.614896    0.051817    0.064354   -0.138682
   12.500000    2.307830    2.424592    1.704375   -0.046987    0.160330   -0.095471
   12.600000    2.308109    2.040175    1.617264    0.005254    0.105296   -0.037648
   13.000000    2.216984    2.009594    1.642190   -0.033738    0.083564   -0.001239
   13.500000    2.062437    1.733062    1.575635   -0.033667    0.044172    0.090066
   14.000000    1.883838    1.663099    1.796172    0.152142   -0.014579    0.016189
   14.500000    1.784585    1.557007    1.621714    0.067917   -0.003868    0.060346
   15.000000    1.524374    1.556666    1.502361   -0.020656    0.001933    0.018298
   15.500000    1.517521    1.404173    1.421166   -0.020141    0.007644    0.015787
   16.000000    1.292851    1.288779    1.304010   -0.036375   -0.053855    0.073639
   16.500000    1.209898    1.167869    1.177387    0.001273   -0.017897    0.017002
   17.000000    1.057104    1.027205    1.021724   -0.040172    0.019662    0.019693
   17.500000    1.046510    0.968590    0.958575   -0.039527    0.068940    0.011239
   18.000000    0.914618    0.934207    0.903767   -0.030552    0.024581   -0.020074
   18.500000    0.835278    0.785749    0.794544    0.001591    0.007220    0.025755
   19.000000    0.736732    0.769589    0.775720   -0.000289   -0.008877    0.002055
   19.500000    0.725470    0.710163    0.703138    0.008699   -0.025830    0.000971
   20.000000    0.679727    0.642846    0.649448   -0.007595   -0.045135    0.025866
   20.500000    0.608435    0.599168    0.619539   -0.029097    0.011761   -0.005668
   21.000000    0.540537    0.527177    0.567027   -0.027374    0.017082    0.003979
   21.500000    0.493853    0.483380    0.491921    0.000953    0.000392   -0.006969
   22.000000    0.441745    0.431998    0.427290   -0.004614    0.001054   -0.015987
   22.500000    0.410101    0.399624    0.396207    0.009617    0.004754   -0.002876
   23.000000    0.385836    0.377591    0.371444   -0.010919    0.010648   -0.003347
   23.500000    0.350187    0.337722    0.339161   -0.002712    0.005445   -0.005120
   24.000000    0.322692    0.323712    0.317969   -0.009248    0.019686   -0.011446
```

Every transition under 30 eV was moved up by the 0.680 eV that brings the gap to HSE06's, with its dipole kept, and ε₁ was found again. That takes the mean static permittivity from 4.59 to 4.24, with principal values from 3.91 to 4.81.

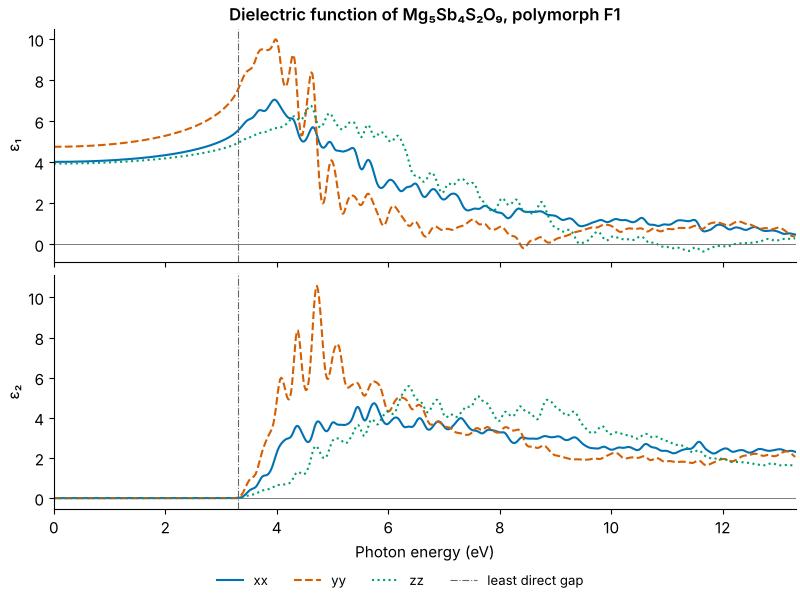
The real (top) and imaginary (bottom) diagonal parts of the dielectric tensor from independent transitions in r²SCAN+rVV10, moved up by 0.68 eV to HSE06's gap, smoothed by 0.05 eV.

The table gives the tensor that results, in the axes above, each value as a mean over 0.02 eV. The complex index is n + ik = √ε, the absorption coefficient is α = 4πk/λ, and the reflectance face on is |(√ε − 1)/(√ε + 1)|². In the table n, k and α are those of the mean of the tensor's diagonal, and R is the mean over its three principal polarisations.

| Energy (eV) | ε₁ xx | ε₁ yy | ε₁ zz | ε₁ xy | ε₁ xz | ε₁ yz | ε₂ xx | ε₂ yy | ε₂ zz | ε₂ xy | ε₂ xz | ε₂ yz | n | k | α (1/µm) | R (%) |
| --- | --- | --- | --- | --- | --- | --- | --- | --- | --- | --- | --- | --- | --- | --- | --- | --- |
| 0.0 | 4.02 | 4.75 | 3.94 | 0.15 | -0.03 | -0.16 | 0.00 | 0.00 | 0.00 | 0.00 | 0.00 | 0.00 | 2.058 | 0.000 | 0.00 | 11.9 |
| 0.5 | 4.04 | 4.78 | 3.95 | 0.15 | -0.03 | -0.16 | 0.00 | 0.00 | 0.00 | 0.00 | 0.00 | 0.00 | 2.063 | 0.000 | 0.00 | 12.0 |
| 1.0 | 4.09 | 4.87 | 3.99 | 0.15 | -0.03 | -0.17 | 0.00 | 0.00 | 0.00 | 0.00 | 0.00 | 0.00 | 2.078 | 0.000 | 0.00 | 12.2 |
| 1.5 | 4.19 | 5.03 | 4.07 | 0.17 | -0.03 | -0.18 | 0.00 | 0.00 | 0.00 | 0.00 | 0.00 | 0.00 | 2.104 | 0.000 | 0.00 | 12.6 |
| 2.0 | 4.34 | 5.29 | 4.19 | 0.19 | -0.04 | -0.20 | 0.00 | 0.00 | 0.00 | 0.00 | 0.00 | 0.00 | 2.146 | 0.000 | 0.00 | 13.2 |
| 2.4 | 4.53 | 5.61 | 4.32 | 0.22 | -0.05 | -0.23 | 0.00 | 0.00 | 0.00 | 0.00 | 0.00 | 0.00 | 2.196 | 0.000 | 0.00 | 13.9 |
| 2.5 | 4.59 | 5.72 | 4.37 | 0.23 | -0.05 | -0.23 | 0.00 | 0.00 | 0.00 | 0.00 | 0.00 | 0.00 | 2.212 | 0.000 | 0.00 | 14.1 |
| 2.6 | 4.66 | 5.83 | 4.41 | 0.24 | -0.05 | -0.24 | 0.00 | 0.00 | 0.00 | 0.00 | 0.00 | 0.00 | 2.229 | 0.000 | 0.00 | 14.4 |
| 2.7 | 4.73 | 5.96 | 4.46 | 0.25 | -0.06 | -0.26 | 0.00 | 0.00 | 0.00 | 0.00 | 0.00 | 0.00 | 2.248 | 0.000 | 0.00 | 14.7 |
| 2.8 | 4.82 | 6.11 | 4.52 | 0.26 | -0.06 | -0.27 | 0.00 | 0.00 | 0.00 | 0.00 | 0.00 | 0.00 | 2.269 | 0.000 | 0.00 | 15.0 |
| 2.9 | 4.91 | 6.29 | 4.58 | 0.28 | -0.07 | -0.28 | 0.00 | 0.00 | 0.00 | 0.00 | 0.00 | 0.00 | 2.293 | 0.000 | 0.00 | 15.3 |
| 3.0 | 5.02 | 6.49 | 4.65 | 0.30 | -0.07 | -0.30 | 0.00 | 0.00 | 0.00 | 0.00 | 0.00 | 0.00 | 2.321 | 0.000 | 0.00 | 15.7 |
| 3.1 | 5.15 | 6.74 | 4.72 | 0.31 | -0.08 | -0.33 | 0.00 | 0.00 | 0.00 | 0.00 | 0.00 | 0.00 | 2.353 | 0.000 | 0.00 | 16.1 |
| 3.2 | 5.31 | 7.05 | 4.81 | 0.33 | -0.09 | -0.36 | 0.00 | 0.00 | 0.00 | 0.00 | 0.00 | 0.00 | 2.392 | 0.000 | 0.00 | 16.7 |
| 3.3 | 5.51 | 7.48 | 4.93 | 0.35 | -0.09 | -0.41 | 0.00 | 0.00 | 0.00 | 0.00 | 0.00 | 0.00 | 2.444 | 0.000 | 0.00 | 17.3 |
| 3.4 | 5.84 | 8.20 | 5.09 | 0.31 | -0.09 | -0.51 | 0.05 | 0.22 | 0.03 | -0.04 | 0.00 | -0.05 | 2.526 | 0.020 | 0.68 | 18.4 |
| 3.5 | 6.11 | 8.53 | 5.20 | 0.46 | -0.12 | -0.48 | 0.38 | 0.97 | 0.15 | -0.29 | 0.08 | -0.16 | 2.573 | 0.097 | 3.44 | 19.1 |
| 3.6 | 6.12 | 8.65 | 5.28 | 0.90 | -0.28 | -0.50 | 0.46 | 0.95 | 0.17 | -0.19 | 0.07 | -0.15 | 2.587 | 0.102 | 3.70 | 19.2 |
| 3.7 | 6.63 | 9.50 | 5.43 | 0.97 | -0.29 | -0.54 | 0.98 | 1.95 | 0.36 | 0.30 | -0.14 | -0.34 | 2.688 | 0.204 | 7.66 | 20.7 |
| 3.8 | 6.35 | 9.33 | 5.44 | 0.66 | -0.18 | -0.52 | 1.02 | 2.62 | 0.37 | 0.18 | -0.12 | -0.38 | 2.665 | 0.251 | 9.65 | 20.6 |
| 3.9 | 6.89 | 9.23 | 5.55 | 1.23 | -0.27 | -0.18 | 1.34 | 3.34 | 0.49 | 0.21 | -0.14 | -0.61 | 2.706 | 0.318 | 12.56 | 21.4 |
| 4.0 | 7.09 | 10.60 | 5.66 | 1.56 | -0.28 | -0.34 | 2.38 | 4.62 | 0.74 | 1.02 | -0.21 | -0.12 | 2.827 | 0.457 | 18.51 | 23.0 |
| 4.1 | 6.55 | 7.65 | 5.74 | 0.50 | -0.23 | -0.22 | 2.77 | 6.30 | 0.65 | 1.59 | -0.25 | -0.42 | 2.650 | 0.611 | 25.39 | 22.7 |
| 4.2 | 6.13 | 7.80 | 5.89 | 0.34 | -0.28 | -0.23 | 2.97 | 4.66 | 0.71 | 1.17 | -0.20 | 0.07 | 2.624 | 0.530 | 22.55 | 21.8 |
| 4.3 | 6.53 | 10.79 | 6.44 | 0.94 | -0.61 | -1.37 | 3.19 | 5.82 | 0.95 | 0.90 | -0.54 | -0.44 | 2.873 | 0.578 | 25.17 | 24.3 |
| 4.4 | 5.17 | 4.45 | 5.93 | -0.53 | 0.15 | 0.25 | 3.51 | 9.08 | 1.34 | 2.00 | -0.83 | -1.09 | 2.464 | 0.942 | 42.03 | 24.8 |
| 4.5 | 4.87 | 5.64 | 6.30 | -0.76 | 0.40 | 0.03 | 2.87 | 4.94 | 1.04 | 1.01 | -0.44 | -0.41 | 2.443 | 0.604 | 27.56 | 21.1 |
| 4.6 | 5.44 | 7.98 | 6.78 | -0.86 | 0.12 | 0.05 | 2.70 | 5.75 | 1.68 | 1.27 | 0.00 | -0.51 | 2.671 | 0.633 | 29.50 | 23.2 |
| 4.7 | 5.45 | 5.42 | 5.83 | 0.02 | 0.06 | -1.05 | 4.11 | 12.25 | 2.99 | -0.44 | -0.54 | 0.16 | 2.654 | 1.215 | 57.89 | 27.8 |
| 4.8 | 4.55 | 1.34 | 5.57 | -0.45 | 0.14 | -0.61 | 3.67 | 8.89 | 2.09 | 1.37 | -0.59 | -0.87 | 2.239 | 1.091 | 53.08 | 25.1 |
| 4.9 | 4.87 | 3.28 | 6.40 | -1.02 | 0.39 | -0.67 | 3.02 | 5.15 | 1.88 | 0.48 | -0.33 | -0.75 | 2.318 | 0.723 | 35.91 | 21.1 |
| 5.0 | 4.82 | 4.42 | 6.16 | -1.25 | 0.41 | -0.04 | 4.17 | 7.40 | 3.03 | 0.28 | -0.61 | -1.86 | 2.470 | 0.985 | 49.94 | 24.8 |
| 5.1 | 4.73 | 3.00 | 5.81 | -0.46 | 0.36 | 0.78 | 3.55 | 7.97 | 2.89 | -0.80 | -0.30 | -0.56 | 2.356 | 1.019 | 52.70 | 24.5 |
| 5.2 | 4.48 | 1.13 | 5.45 | -0.43 | 0.93 | 0.25 | 3.48 | 5.35 | 2.65 | 0.98 | -0.59 | -0.40 | 2.121 | 0.902 | 47.55 | 22.5 |
| 5.3 | 4.56 | 2.55 | 6.02 | -1.05 | 0.87 | -0.10 | 3.72 | 5.39 | 2.91 | -0.16 | 0.40 | -0.41 | 2.270 | 0.882 | 47.39 | 22.2 |
| 5.4 | 4.97 | 2.48 | 6.09 | 0.26 | 0.29 | 0.32 | 4.23 | 5.34 | 3.23 | -0.44 | 0.08 | -0.76 | 2.316 | 0.921 | 50.43 | 23.1 |
| 5.5 | 3.33 | 1.67 | 4.81 | -0.10 | 0.62 | 0.11 | 4.36 | 5.45 | 3.58 | 0.34 | 0.22 | -0.57 | 2.098 | 1.064 | 59.30 | 22.8 |
| 5.6 | 4.15 | 2.65 | 5.97 | -0.09 | 0.28 | 0.41 | 3.37 | 4.95 | 2.77 | 0.58 | 0.24 | -0.82 | 2.224 | 0.831 | 47.18 | 21.0 |
| 5.7 | 3.98 | 2.34 | 5.44 | -0.65 | -0.14 | 0.56 | 4.61 | 5.88 | 4.10 | 0.59 | 0.22 | -0.54 | 2.255 | 1.078 | 62.26 | 24.4 |
| 5.8 | 2.74 | 1.55 | 5.12 | -0.82 | 0.17 | 0.33 | 4.65 | 5.62 | 3.37 | 0.19 | -0.05 | -0.17 | 2.081 | 1.093 | 64.23 | 23.9 |
| 5.9 | 2.65 | 0.51 | 5.29 | -0.53 | 0.10 | 0.30 | 3.90 | 5.21 | 4.16 | -0.24 | -0.04 | -0.26 | 2.008 | 1.101 | 65.84 | 24.0 |
| 6.0 | 3.13 | 1.37 | 5.02 | -0.34 | 0.34 | 0.20 | 3.59 | 3.93 | 4.40 | -0.21 | -0.17 | -0.06 | 2.032 | 0.978 | 59.45 | 21.0 |
| 6.1 | 3.06 | 2.00 | 5.05 | -0.47 | 0.32 | -0.05 | 3.93 | 4.71 | 3.96 | -0.10 | 0.05 | -0.50 | 2.092 | 1.004 | 62.06 | 21.7 |
| 6.2 | 2.61 | 1.66 | 5.43 | -0.19 | 0.25 | 0.35 | 3.96 | 5.02 | 4.90 | -0.48 | -0.21 | -0.32 | 2.106 | 1.098 | 68.98 | 23.3 |
| 6.3 | 2.82 | 1.31 | 4.67 | 0.18 | 0.68 | 0.21 | 3.37 | 4.81 | 5.29 | -0.17 | 0.02 | -0.32 | 2.037 | 1.102 | 70.36 | 22.7 |
| 6.4 | 2.61 | 0.67 | 3.44 | 0.14 | 0.47 | 0.15 | 3.63 | 4.27 | 6.05 | 0.14 | 0.68 | -0.28 | 1.923 | 1.208 | 78.35 | 23.6 |
| 6.5 | 3.14 | 1.17 | 3.36 | 0.14 | 0.18 | 0.24 | 3.84 | 4.75 | 4.94 | 0.38 | 0.38 | -0.53 | 1.967 | 1.146 | 75.50 | 22.7 |
| 6.6 | 2.31 | 0.60 | 3.16 | -0.10 | 0.14 | 0.50 | 4.01 | 4.68 | 4.90 | 0.40 | 0.10 | -0.40 | 1.868 | 1.212 | 81.09 | 23.7 |
| 6.7 | 2.36 | 0.31 | 3.17 | -0.38 | 0.29 | 0.58 | 3.22 | 3.72 | 3.82 | 0.35 | 0.10 | -0.24 | 1.736 | 1.033 | 70.16 | 20.6 |
| 6.8 | 2.83 | 0.97 | 3.48 | -0.39 | 0.30 | 0.51 | 3.46 | 3.59 | 4.76 | 0.14 | 0.45 | -0.13 | 1.878 | 1.048 | 72.22 | 20.9 |
| 6.9 | 2.50 | 0.85 | 2.94 | -0.15 | 0.15 | 0.42 | 3.86 | 3.83 | 5.02 | 0.00 | 0.60 | -0.07 | 1.848 | 1.147 | 80.20 | 22.1 |
| 7.0 | 2.10 | 0.70 | 2.44 | -0.05 | 0.10 | 0.37 | 3.56 | 3.54 | 3.90 | 0.30 | 0.24 | 0.08 | 1.704 | 1.076 | 76.35 | 20.2 |
| 7.1 | 2.46 | 0.77 | 3.10 | -0.45 | 0.13 | 0.06 | 3.45 | 3.64 | 4.43 | 0.43 | 0.47 | 0.27 | 1.802 | 1.065 | 76.66 | 20.6 |
| 7.2 | 2.48 | 0.77 | 2.95 | -0.47 | 0.01 | 0.00 | 3.71 | 3.17 | 3.78 | 0.20 | 0.46 | -0.27 | 1.758 | 1.011 | 73.77 | 19.4 |
| 7.3 | 2.15 | 0.91 | 3.27 | -0.53 | -0.20 | 0.27 | 4.25 | 3.30 | 4.30 | 0.24 | 0.31 | -0.18 | 1.815 | 1.089 | 80.55 | 21.1 |
| 7.4 | 1.66 | 1.04 | 3.05 | -0.66 | -0.12 | 0.24 | 3.74 | 3.17 | 4.82 | 0.09 | 0.39 | -0.08 | 1.771 | 1.104 | 82.79 | 21.0 |
| 7.5 | 1.74 | 1.30 | 3.04 | -0.62 | -0.31 | 0.06 | 3.36 | 3.19 | 4.34 | -0.20 | 0.23 | -0.22 | 1.759 | 1.033 | 78.50 | 19.5 |
| 7.6 | 1.72 | 1.00 | 2.55 | -0.55 | -0.20 | 0.36 | 3.45 | 3.70 | 5.57 | -0.39 | -0.03 | -0.18 | 1.781 | 1.190 | 91.65 | 22.3 |
| 7.7 | 1.91 | 1.16 | 2.17 | -0.37 | -0.07 | 0.18 | 3.09 | 3.25 | 4.66 | -0.44 | 0.06 | -0.02 | 1.704 | 1.077 | 84.03 | 19.5 |
| 7.8 | 1.69 | 0.68 | 1.45 | -0.06 | -0.09 | 0.21 | 3.51 | 3.61 | 4.66 | -0.52 | 0.08 | -0.22 | 1.643 | 1.194 | 94.41 | 21.8 |
| 7.9 | 1.64 | 0.74 | 1.50 | 0.03 | 0.05 | 0.03 | 3.37 | 3.31 | 4.20 | -0.22 | 0.15 | -0.14 | 1.603 | 1.130 | 90.52 | 20.5 |
| 8.0 | 1.51 | 0.91 | 2.22 | 0.03 | 0.04 | 0.04 | 3.13 | 3.19 | 3.54 | -0.15 | 0.19 | -0.38 | 1.609 | 1.021 | 82.81 | 18.2 |
| 8.1 | 1.29 | 0.67 | 1.98 | 0.04 | -0.15 | 0.12 | 3.34 | 3.60 | 4.49 | 0.15 | 0.21 | -0.56 | 1.635 | 1.165 | 95.66 | 21.2 |
| 8.2 | 1.30 | 0.37 | 1.89 | -0.20 | 0.01 | 0.51 | 2.75 | 3.36 | 4.01 | 0.06 | 0.03 | -0.45 | 1.543 | 1.093 | 90.82 | 19.8 |
| 8.3 | 1.71 | 0.41 | 2.38 | -0.27 | 0.06 | 0.54 | 2.68 | 3.36 | 4.19 | 0.06 | 0.25 | -0.28 | 1.617 | 1.054 | 88.70 | 19.6 |
| 8.4 | 1.59 | -0.37 | 1.44 | -0.32 | -0.16 | 0.66 | 3.16 | 3.31 | 4.65 | -0.10 | 0.28 | -0.20 | 1.532 | 1.209 | 102.94 | 23.5 |
| 8.5 | 1.60 | 0.05 | 1.67 | -0.26 | -0.04 | 0.67 | 2.97 | 2.48 | 4.31 | -0.26 | 0.24 | 0.00 | 1.507 | 1.080 | 93.03 | 20.5 |
| 8.6 | 1.59 | 0.16 | 1.36 | -0.13 | -0.21 | 0.47 | 2.99 | 2.65 | 4.13 | -0.15 | 0.38 | 0.16 | 1.492 | 1.091 | 95.10 | 20.3 |
| 8.7 | 1.61 | 0.37 | 1.92 | -0.11 | -0.30 | 0.33 | 2.98 | 2.46 | 3.77 | -0.20 | 0.26 | -0.02 | 1.523 | 1.009 | 88.96 | 18.3 |
| 8.8 | 1.55 | 0.21 | 1.98 | -0.09 | -0.46 | 0.38 | 3.15 | 2.77 | 5.01 | -0.05 | 0.20 | -0.02 | 1.597 | 1.141 | 101.80 | 21.3 |
| 8.9 | 1.46 | 0.09 | 1.31 | -0.19 | -0.34 | 0.45 | 3.00 | 2.30 | 4.85 | -0.07 | 0.00 | 0.04 | 1.495 | 1.132 | 102.15 | 21.1 |
| 9.0 | 1.44 | 0.27 | 0.68 | -0.18 | -0.38 | 0.30 | 2.99 | 2.06 | 4.42 | -0.08 | -0.06 | 0.00 | 1.424 | 1.109 | 101.17 | 20.2 |
| 9.1 | 1.16 | 0.32 | 0.68 | -0.18 | -0.33 | 0.62 | 3.16 | 2.11 | 4.56 | -0.17 | -0.18 | -0.09 | 1.428 | 1.148 | 105.85 | 20.9 |
| 9.2 | 1.26 | 0.42 | 0.70 | -0.21 | -0.16 | 0.59 | 2.88 | 2.05 | 4.03 | -0.14 | -0.26 | 0.16 | 1.394 | 1.072 | 99.94 | 19.2 |
| 9.3 | 1.34 | 0.57 | 0.71 | -0.15 | 0.03 | 0.49 | 3.07 | 1.96 | 4.47 | -0.26 | -0.17 | 0.30 | 1.441 | 1.097 | 103.42 | 19.4 |
| 9.4 | 0.91 | 0.63 | -0.13 | -0.03 | -0.03 | 0.31 | 2.99 | 1.96 | 4.07 | -0.25 | -0.01 | 0.30 | 1.325 | 1.134 | 108.05 | 20.4 |
| 9.5 | 0.89 | 0.68 | 0.13 | -0.02 | -0.09 | 0.33 | 2.64 | 1.91 | 3.59 | -0.06 | 0.02 | 0.21 | 1.293 | 1.050 | 101.14 | 18.4 |
| 9.6 | 0.95 | 0.74 | 0.18 | -0.14 | -0.06 | 0.24 | 2.49 | 1.90 | 3.26 | -0.01 | -0.09 | 0.29 | 1.274 | 1.002 | 97.46 | 17.3 |
| 9.7 | 1.05 | 0.82 | 0.45 | -0.16 | -0.04 | 0.34 | 2.55 | 2.11 | 3.25 | -0.16 | -0.03 | 0.13 | 1.327 | 0.994 | 97.68 | 17.1 |
| 9.8 | 1.23 | 0.89 | 0.61 | -0.13 | -0.12 | 0.20 | 2.46 | 1.86 | 3.63 | -0.13 | 0.07 | 0.30 | 1.362 | 0.973 | 96.64 | 16.3 |
| 9.9 | 1.05 | 0.97 | 0.04 | -0.08 | -0.09 | 0.22 | 2.61 | 2.11 | 3.51 | -0.13 | -0.12 | 0.14 | 1.326 | 1.035 | 103.82 | 18.1 |
| 10.0 | 1.16 | 0.93 | 0.47 | -0.13 | -0.01 | 0.31 | 2.39 | 2.26 | 3.19 | -0.05 | 0.06 | 0.21 | 1.343 | 0.974 | 98.72 | 16.6 |
| 10.1 | 1.31 | 0.71 | 0.34 | -0.20 | -0.16 | 0.32 | 2.50 | 2.29 | 3.23 | -0.12 | 0.09 | 0.25 | 1.337 | 1.000 | 102.37 | 17.5 |
| 10.2 | 1.15 | 0.57 | 0.24 | -0.13 | -0.25 | 0.20 | 2.47 | 1.94 | 3.12 | -0.19 | -0.13 | 0.29 | 1.275 | 0.984 | 101.72 | 17.1 |
| 10.3 | 1.16 | 0.79 | 0.24 | -0.12 | -0.07 | 0.22 | 2.61 | 2.02 | 3.15 | -0.16 | -0.17 | 0.21 | 1.310 | 0.992 | 103.52 | 17.1 |
| 10.4 | 1.02 | 0.73 | 0.10 | -0.12 | -0.10 | 0.23 | 2.45 | 2.03 | 3.05 | -0.24 | -0.11 | 0.31 | 1.265 | 0.992 | 104.55 | 17.3 |
| 10.5 | 1.24 | 0.76 | 0.44 | -0.13 | 0.07 | 0.22 | 2.35 | 1.95 | 3.01 | -0.26 | -0.16 | 0.34 | 1.301 | 0.936 | 99.65 | 15.7 |
| 10.6 | 1.26 | 0.67 | 0.34 | -0.06 | -0.02 | 0.15 | 2.92 | 2.25 | 3.27 | -0.35 | 0.04 | 0.45 | 1.356 | 1.038 | 111.57 | 18.2 |
| 10.7 | 0.88 | 0.66 | -0.05 | 0.01 | -0.18 | 0.02 | 2.49 | 1.76 | 2.97 | -0.26 | -0.08 | 0.31 | 1.215 | 0.990 | 107.36 | 17.3 |
| 10.8 | 0.92 | 0.71 | 0.13 | 0.12 | -0.02 | -0.02 | 2.57 | 2.07 | 3.09 | -0.22 | -0.19 | 0.25 | 1.270 | 1.014 | 110.98 | 17.7 |
| 10.9 | 0.95 | 0.58 | -0.14 | 0.06 | 0.06 | 0.11 | 2.29 | 1.84 | 2.92 | -0.11 | -0.07 | 0.26 | 1.196 | 0.983 | 108.55 | 17.4 |
| 11.0 | 0.94 | 0.78 | -0.08 | -0.01 | -0.02 | 0.06 | 2.40 | 1.83 | 2.84 | -0.11 | 0.08 | 0.32 | 1.217 | 0.968 | 107.94 | 16.9 |
| 11.1 | 0.98 | 0.68 | -0.30 | 0.04 | 0.04 | 0.00 | 2.16 | 1.81 | 2.62 | -0.17 | -0.08 | 0.31 | 1.161 | 0.946 | 106.45 | 16.8 |
| 11.2 | 1.20 | 0.82 | -0.12 | 0.04 | 0.04 | -0.05 | 2.27 | 1.78 | 2.65 | -0.11 | 0.05 | 0.26 | 1.216 | 0.919 | 104.30 | 15.9 |
| 11.3 | 1.15 | 0.79 | -0.25 | -0.01 | -0.15 | -0.04 | 2.39 | 1.80 | 2.57 | -0.11 | 0.05 | 0.22 | 1.201 | 0.938 | 107.40 | 16.7 |
| 11.4 | 1.04 | 0.73 | -0.46 | 0.01 | -0.04 | -0.03 | 2.40 | 1.76 | 2.33 | -0.11 | -0.09 | 0.19 | 1.150 | 0.939 | 108.54 | 17.4 |
| 11.5 | 1.31 | 0.96 | -0.04 | -0.01 | -0.13 | 0.01 | 2.53 | 1.76 | 2.25 | -0.19 | -0.06 | 0.18 | 1.234 | 0.884 | 103.01 | 15.4 |
| 11.6 | 0.68 | 0.70 | -0.35 | 0.15 | 0.08 | -0.03 | 2.98 | 1.98 | 2.47 | -0.24 | -0.11 | 0.24 | 1.191 | 1.038 | 122.08 | 19.3 |
| 11.7 | 0.66 | 0.90 | -0.26 | 0.13 | -0.02 | -0.09 | 2.40 | 1.54 | 1.99 | -0.07 | 0.02 | 0.11 | 1.109 | 0.891 | 105.70 | 16.2 |
| 11.8 | 0.68 | 1.04 | -0.22 | 0.09 | -0.03 | 0.04 | 2.24 | 1.75 | 1.95 | -0.06 | -0.06 | 0.16 | 1.126 | 0.878 | 105.02 | 16.0 |
| 11.9 | 1.01 | 1.09 | -0.07 | 0.08 | 0.00 | -0.04 | 2.29 | 1.86 | 2.05 | 0.00 | -0.06 | 0.22 | 1.194 | 0.866 | 104.43 | 15.1 |
| 12.0 | 0.93 | 0.99 | -0.07 | -0.11 | -0.04 | 0.01 | 2.43 | 1.93 | 1.94 | 0.05 | -0.09 | 0.17 | 1.184 | 0.887 | 107.89 | 15.7 |
| 12.1 | 0.66 | 0.85 | -0.18 | -0.02 | 0.02 | -0.04 | 2.48 | 1.91 | 1.88 | -0.22 | -0.07 | 0.21 | 1.135 | 0.920 | 112.87 | 16.8 |
| 12.2 | 0.86 | 1.09 | 0.10 | 0.00 | 0.01 | -0.06 | 2.28 | 1.83 | 1.83 | -0.20 | -0.10 | 0.17 | 1.179 | 0.840 | 103.84 | 14.2 |
| 12.3 | 0.75 | 1.14 | 0.03 | 0.13 | 0.04 | -0.07 | 2.37 | 1.95 | 1.75 | -0.17 | -0.02 | 0.08 | 1.175 | 0.861 | 107.28 | 15.1 |
| 12.4 | 0.57 | 0.92 | 0.02 | 0.15 | -0.01 | -0.06 | 2.44 | 2.16 | 1.84 | -0.14 | -0.02 | 0.20 | 1.164 | 0.922 | 115.93 | 16.5 |
| 12.5 | 0.79 | 0.98 | 0.07 | 0.09 | -0.02 | -0.06 | 2.27 | 2.22 | 1.77 | -0.11 | -0.05 | 0.10 | 1.180 | 0.884 | 111.95 | 15.5 |
| 12.6 | 0.86 | 0.81 | 0.12 | 0.16 | 0.02 | -0.04 | 2.41 | 2.23 | 1.69 | -0.14 | -0.01 | 0.09 | 1.182 | 0.893 | 114.08 | 15.6 |
| 12.7 | 0.66 | 0.72 | 0.13 | 0.22 | -0.02 | 0.00 | 2.41 | 2.08 | 1.59 | -0.03 | 0.00 | 0.12 | 1.139 | 0.890 | 114.55 | 15.7 |
| 12.8 | 0.64 | 0.86 | 0.31 | 0.17 | -0.04 | -0.02 | 2.38 | 2.27 | 1.69 | 0.03 | 0.00 | 0.18 | 1.182 | 0.893 | 115.86 | 15.2 |
| 12.9 | 0.70 | 0.72 | 0.21 | 0.10 | -0.08 | -0.07 | 2.37 | 2.03 | 1.76 | 0.10 | -0.15 | 0.15 | 1.156 | 0.889 | 116.27 | 15.3 |
| 13.0 | 0.66 | 0.89 | 0.22 | 0.02 | 0.03 | -0.08 | 2.40 | 2.12 | 1.58 | -0.05 | -0.17 | 0.11 | 1.163 | 0.874 | 115.14 | 14.9 |
| 13.1 | 0.46 | 0.70 | 0.27 | 0.06 | 0.09 | -0.04 | 2.32 | 2.28 | 1.61 | 0.07 | -0.13 | 0.06 | 1.140 | 0.907 | 120.47 | 15.7 |
| 13.2 | 0.58 | 0.43 | 0.23 | 0.06 | 0.15 | -0.06 | 2.31 | 2.30 | 1.63 | -0.02 | -0.08 | 0.17 | 1.127 | 0.924 | 123.60 | 16.3 |
| 13.3 | 0.48 | 0.42 | 0.30 | -0.01 | 0.08 | -0.11 | 2.25 | 1.97 | 1.61 | -0.01 | -0.06 | 0.10 | 1.092 | 0.890 | 120.01 | 15.5 |
| 13.5 | 0.40 | 0.52 | 0.36 | 0.03 | 0.13 | -0.07 | 2.36 | 2.16 | 1.64 | -0.08 | 0.04 | 0.11 | 1.124 | 0.913 | 124.96 | 15.9 |
| 14.0 | 0.14 | 0.12 | 0.25 | 0.10 | 0.04 | -0.12 | 2.13 | 1.84 | 1.54 | -0.02 | 0.01 | 0.08 | 1.003 | 0.915 | 129.89 | 17.2 |
| 14.5 | 0.01 | 0.16 | 0.23 | 0.08 | 0.01 | -0.16 | 1.90 | 1.71 | 1.69 | 0.14 | -0.01 | -0.05 | 0.977 | 0.906 | 133.09 | 17.5 |
| 15.0 | -0.03 | 0.04 | 0.03 | -0.05 | 0.05 | -0.04 | 1.84 | 1.63 | 1.58 | 0.09 | 0.03 | -0.05 | 0.921 | 0.913 | 138.86 | 18.6 |
| 15.5 | -0.10 | 0.20 | 0.11 | -0.07 | 0.02 | -0.02 | 1.54 | 1.53 | 1.55 | -0.03 | -0.02 | 0.00 | 0.898 | 0.858 | 134.75 | 17.3 |
| 16.0 | 0.04 | 0.05 | 0.12 | -0.06 | 0.03 | -0.04 | 1.50 | 1.38 | 1.38 | 0.00 | 0.03 | -0.01 | 0.863 | 0.822 | 133.27 | 16.7 |
| 16.5 | -0.07 | 0.03 | 0.09 | -0.04 | -0.02 | -0.02 | 1.23 | 1.32 | 1.22 | -0.02 | 0.07 | -0.02 | 0.798 | 0.787 | 131.68 | 17.2 |
| 17.0 | -0.03 | -0.01 | -0.05 | -0.03 | -0.02 | -0.02 | 1.26 | 1.23 | 1.23 | -0.05 | 0.04 | 0.00 | 0.778 | 0.798 | 137.54 | 18.1 |
| 17.5 | -0.01 | 0.03 | -0.05 | 0.02 | -0.03 | 0.03 | 1.07 | 1.03 | 1.05 | -0.03 | 0.04 | 0.02 | 0.721 | 0.726 | 128.76 | 17.3 |
| 18.0 | 0.00 | 0.04 | -0.01 | -0.03 | -0.04 | 0.00 | 1.01 | 0.98 | 0.95 | -0.05 | -0.01 | 0.06 | 0.703 | 0.697 | 127.16 | 17.0 |
| 18.5 | -0.01 | 0.06 | 0.04 | 0.00 | -0.03 | -0.02 | 0.91 | 0.89 | 0.86 | -0.05 | -0.04 | 0.04 | 0.679 | 0.654 | 122.65 | 16.4 |
| 19.0 | 0.07 | 0.08 | 0.10 | 0.03 | 0.00 | -0.04 | 0.80 | 0.80 | 0.78 | 0.00 | -0.02 | 0.03 | 0.664 | 0.597 | 114.96 | 15.0 |
| 19.5 | 0.03 | 0.07 | 0.11 | 0.01 | 0.00 | -0.03 | 0.75 | 0.79 | 0.78 | 0.00 | -0.01 | 0.03 | 0.652 | 0.593 | 117.27 | 15.4 |
| 20.0 | 0.13 | 0.14 | 0.11 | 0.01 | 0.00 | -0.02 | 0.73 | 0.70 | 0.72 | 0.01 | -0.02 | -0.05 | 0.653 | 0.548 | 111.16 | 13.9 |
| 20.5 | 0.12 | 0.15 | 0.15 | 0.00 | 0.00 | -0.01 | 0.69 | 0.68 | 0.63 | -0.02 | -0.01 | -0.02 | 0.640 | 0.519 | 107.75 | 13.5 |
| 21.0 | 0.15 | 0.18 | 0.15 | -0.02 | -0.03 | 0.02 | 0.61 | 0.60 | 0.62 | -0.01 | 0.01 | 0.01 | 0.628 | 0.484 | 103.12 | 13.0 |
| 21.5 | 0.15 | 0.18 | 0.16 | 0.01 | 0.00 | 0.01 | 0.60 | 0.61 | 0.61 | -0.06 | -0.02 | 0.02 | 0.629 | 0.482 | 105.00 | 12.8 |
| 22.0 | 0.19 | 0.19 | 0.17 | 0.05 | -0.01 | -0.01 | 0.52 | 0.53 | 0.50 | -0.02 | 0.00 | 0.01 | 0.605 | 0.428 | 95.34 | 12.3 |
| 22.5 | 0.19 | 0.20 | 0.18 | 0.02 | -0.01 | -0.01 | 0.47 | 0.47 | 0.45 | 0.00 | 0.00 | 0.01 | 0.588 | 0.394 | 89.86 | 12.2 |
| 23.0 | 0.23 | 0.23 | 0.23 | 0.01 | -0.01 | 0.01 | 0.40 | 0.39 | 0.40 | 0.01 | -0.02 | 0.00 | 0.587 | 0.339 | 79.01 | 10.9 |
| 23.5 | 0.24 | 0.26 | 0.25 | 0.01 | -0.01 | 0.01 | 0.38 | 0.35 | 0.36 | 0.00 | 0.00 | 0.01 | 0.588 | 0.309 | 73.52 | 10.1 |
| 24.0 | 0.27 | 0.28 | 0.28 | 0.00 | 0.00 | -0.01 | 0.36 | 0.36 | 0.35 | 0.00 | -0.01 | 0.02 | 0.603 | 0.295 | 71.72 | 9.2 |
| 24.5 | 0.29 | 0.31 | 0.29 | -0.01 | 0.00 | 0.00 | 0.34 | 0.32 | 0.34 | 0.00 | 0.00 | 0.02 | 0.612 | 0.274 | 68.00 | 8.4 |
| 25.0 | 0.32 | 0.32 | 0.30 | 0.01 | 0.00 | -0.02 | 0.31 | 0.32 | 0.33 | 0.00 | 0.00 | 0.01 | 0.618 | 0.258 | 65.42 | 7.9 |

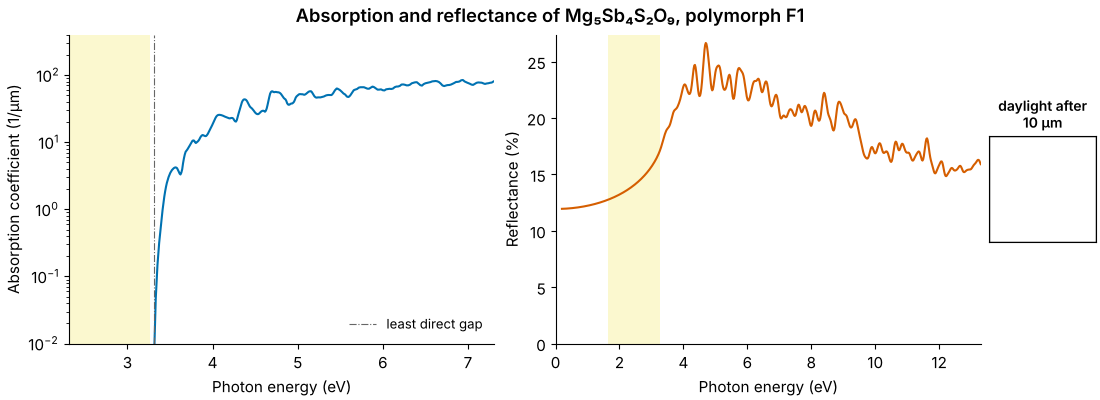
The absorption coefficient of the mean permittivity (left), and the reflectance face on as a mean over polarisations, smoothed by 0.05 eV (middle), moved up by 0.68 eV to HSE06's gap. Yellow marks the visible range. The square is the colour of daylight after 10 µm of the crystal, with no loss to reflection.

Daylight that has passed 10 µm of the crystal has the CIELAB coordinates L* 100, a* 0, b* 0, which is colourless. With no shift it has L* 99, a* -24, b* 64, which is yellow-green. Daylight and the eye are the CIE's standards, D65 and the observer of 1931. Excitons, which are left out, absorb below the gap, and so could colour it.

These are the most prominent peaks of the mean ε₂ between bands below 13 eV, after smoothing by 0.1 eV. The shares are those of the transitions within 0.25 eV of each, by the shells on which they start and end.

| Energy (eV) | ε₂ | Largest shares |
| --- | --- | --- |
| 4.74 | 4.88 | O p → Sb p 19%, S p → Sb p 16% and O p → O p 10% |
| 5.76 | 4.60 | O p → Sb p 26%, O p → O p 13% and S p → Sb p 12% |

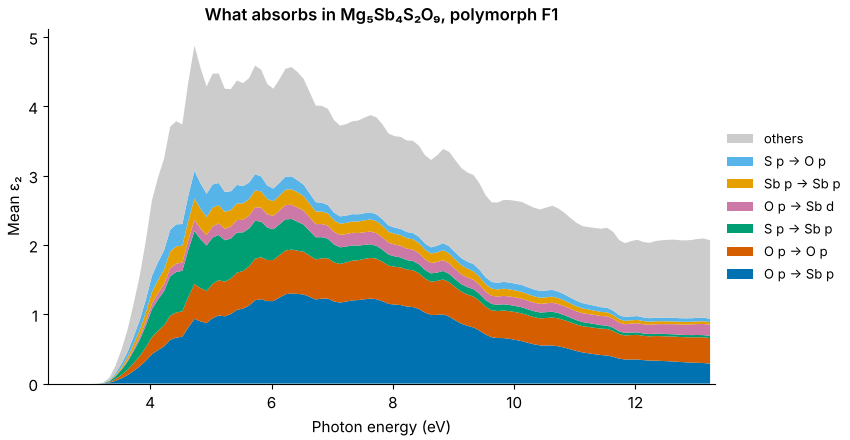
The mean ε₂, moved up by 0.68 eV to HSE06's gap, smoothed by 0.1 eV and split by the shells on which its transitions start and end. The shares are those at the coarser mesh's points, by the states' weights in the atoms' spheres.

#### Energy loss and films

A fast electron loses energy in proportion to −Im(1/ε), which peaks at a plasmon, where ε₁ passes through zero. A peak at which ε₁ stays far from zero comes from transitions between bands, and the main plasmon can lie above the range shown. Local fields, which are left out, move such peaks, and transitions above 30 eV count here only by their static part.

A free-standing film of thickness d passes the share |(1 − r²) e^(iδ) / (1 − r² e^(2iδ))|² of the light, with r = (√ε − 1)/(√ε + 1) and δ = 2π √ε d/λ. The table gives it in %, for the mean permittivity.

| Wavelength (nm) | 50 nm | 200 nm | 1000 nm |
| --- | --- | --- | --- |
| 193 | 2.1 | 0.0 | 0.0 |
| 248 | 5.7 | 0.0 | 0.0 |
| 355 | 52.2 | 40.3 | 2.5 |
| 405 | 53.7 | 61.4 | 53.0 |
| 486 | 56.5 | 82.7 | 88.1 |
| 589 | 62.6 | 58.5 | 65.5 |
| 656 | 66.4 | 68.5 | 59.0 |
| 1064 | 82.3 | 79.7 | 96.1 |
| 1550 | 90.5 | 61.6 | 68.3 |
| 2500 | 96.1 | 68.4 | 66.9 |

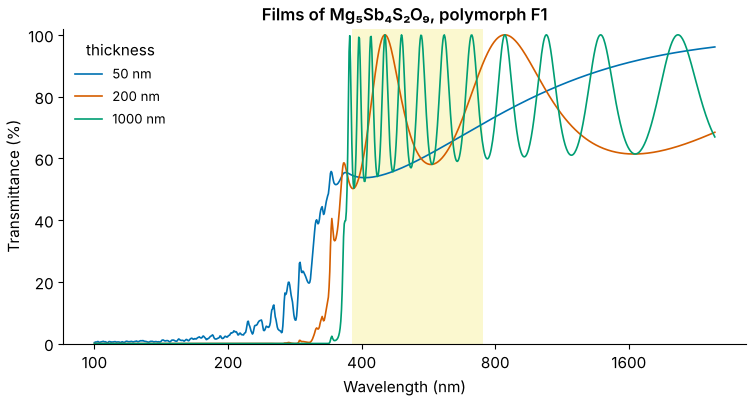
The transmittance of free-standing films of fine grains, with their interference fringes, moved up by 0.68 eV to HSE06's gap. Yellow marks the visible range.

#### Refractive index

Under the gap the principal indices are the roots of the tensor's eigenvalues, and the birefringence is the greatest less the least. The lattice's part, which lowers the index in the infrared, is left out.

| Wavelength (nm) | Least | Middle | Greatest | Mean | Birefringence |
| --- | --- | --- | --- | --- | --- |
| 405 | 2.154 | 2.245 | 2.598 | 2.332 | 0.444 |
| 486 | 2.085 | 2.140 | 2.421 | 2.215 | 0.336 |
| 589 | 2.045 | 2.085 | 2.332 | 2.154 | 0.286 |
| 656 | 2.030 | 2.066 | 2.300 | 2.132 | 0.270 |
| 1064 | 1.996 | 2.022 | 2.230 | 2.083 | 0.235 |
| 1550 | 1.985 | 2.009 | 2.210 | 2.068 | 0.225 |
| 2500 | 1.980 | 2.002 | 2.200 | 2.060 | 0.220 |
| 5000 | 1.977 | 1.999 | 2.195 | 2.057 | 0.218 |

The Abbe number is (n₅₈₉ − 1)/(n₄₈₆ − n₆₅₆) = 1.1541/0.08303 = 14. Infrared phonons and excitons, which are missing, would both lower it.

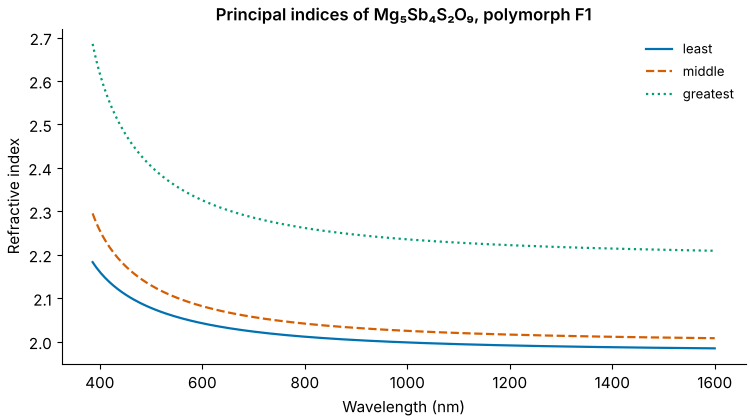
The three principal refractive indices where the crystal doesn't absorb by direct transitions, moved up by 0.68 eV to HSE06's gap. The lattice's part is left out.

Up to 2.48 eV the mean permittivity fits Sellmeier's form n² = 2.3743 + 1.8618 λ²/(λ² − 0.06391), with λ in µm, and misses by 3.2e-04 as a root mean square. From it come the group index, n − λ dn/dλ, and the dispersion of the group velocity, λ³/(2πc²) d²n/dλ². The lattice's part, which turns the dispersion negative in the infrared, is left out.

| Wavelength (nm) | Index | Group index | Dispersion (fs²/mm) |
| --- | --- | --- | --- |
| 589 | 2.158 | 2.397 | 945 |
| 656 | 2.136 | 2.314 | 750 |
| 1064 | 2.085 | 2.142 | 343 |
| 1550 | 2.071 | 2.096 | 215 |
| 2500 | 2.063 | 2.072 | 127 |

#### Excitons

The gap is indirect, so this is the exciton between the two band edges, and not the one that light makes directly. The band structure's run gave the edges' curvatures along x, y and z, as inverse masses in units of the free electron's: 0.840, 0.514, 0.840 for holes and 0.661, 0.840, -0.073 for electrons. Their means are 0.731 and 0.476, so the reduced mass is μ = 1/(0.731 + 0.476) = 0.828. With the electronic permittivity ε = 4.24, the hydrogen model binds an exciton by 13.606 eV × μ/ε² = 628 meV, at a radius of 0.529 Å × ε/μ = 2.7 Å. That radius is under 8 Å, the least at which the model is trusted here, so the number only says that the exciton is tightly bound.

#### As a solar absorber

A film of thickness d with a mirror behind it absorbs the share 1 − exp(−2αd) of each energy in the standard spectrum AM1.5G (ASTM G173, 1000 W/m²), which gives its short-circuit current J. Its dark current is taken as the emission of a perfect absorber with its gap of 3.2485 eV, without spin–orbit coupling, at 300 K: J₀ = 2πq (kT)³ (x² + 2x + 2) exp(−x)/(h³c²) = 1.17e-48 mA/cm², with q the electron's charge and x the gap over kT. So a weak edge lowers the current, and isn't allowed to raise the open-circuit voltage, V = kT ln(J/J₀ + 1)/q. The efficiency is the greatest power on the diode's curve, J × V × the fill factor, over the sunlight's. All the sunlight above the gap would give 1.0 mA/cm² and 2.6%, which is Shockley and Queisser's limit. Defects, reflection and transport are left out.

| Thickness (nm) | J (mA/cm²) | Share of the light above the gap (%) | V (V) | Fill factor | Efficiency (%) |
| --- | --- | --- | --- | --- | --- |
| 50 | 0.24 | 25 | 2.816 | 0.948 | 0.6 |
| 100 | 0.37 | 39 | 2.827 | 0.948 | 1.0 |
| 200 | 0.49 | 51 | 2.835 | 0.948 | 1.3 |
| 500 | 0.60 | 63 | 2.840 | 0.949 | 1.6 |
| 1000 | 0.65 | 69 | 2.842 | 0.949 | 1.8 |
| 2000 | 0.69 | 73 | 2.844 | 0.949 | 1.9 |
| 5000 | 0.74 | 77 | 2.845 | 0.949 | 2.0 |

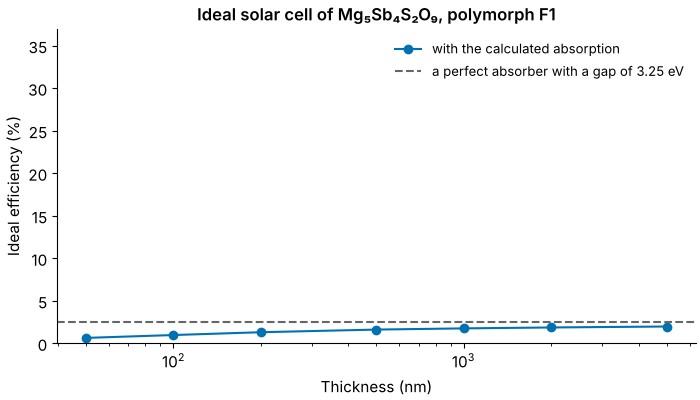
An ideal solar cell's efficiency against the film's thickness, with two passes of the light and a perfect absorber's dark current.

#### Error bars

Each value was found again from the coarser mesh's spectrum, and with the gap raised by its own error bar. Its error bar is the root of the sum of the two changes' squares. That covers the sampling of the Brillouin zone alone. The last column has each value with r²SCAN+rVV10's own gap, and so shows how much it hangs on the functional. Neither covers excitons, local fields or the lattice's motion.

|  | Finer mesh | Coarser mesh | Gap raised by its error bar | ± | With no shift |
| --- | --- | --- | --- | --- | --- |
| Mean electronic permittivity after the shift | 4.236 | 4.236 | 4.235 | 0.000 | 4.593 |
| Least principal permittivity | 3.905 | 3.904 | 3.905 | 0.001 | 4.186 |
| Greatest principal permittivity | 4.811 | 4.812 | 4.811 | 0.001 | 5.288 |
| Mean index at 589 nm | 2.1541 | 2.1538 | 2.1540 | 0.0003 | 2.2984 |
| Birefringence at 589 nm without local fields | 0.2864 | 0.2862 | 0.2863 | 0.0002 | 0.3836 |
| Abbe number | 13.9 | 14.0 | 13.9 | 0.1 | – |
| Energy at which absorption first reaches 1 per µm (eV) | 3.413 | 3.446 | 3.414 | 0.033 | 2.744 |
| Absorption 0.5 eV above the least direct gap (1/µm) | 9.92 | 12.80 | 9.93 | 2.88 | 8.07 |
| Absorption 1 eV above the least direct gap (1/µm) | 28.65 | 29.85 | 28.63 | 1.21 | 23.94 |
| Ideal solar efficiency of a 500 nm film (%) | 1.62 | 1.41 | 1.62 | 0.21 | 7.64 |
| Ideal solar efficiency of a 2 µm film (%) | 1.87 | 1.56 | 1.87 | 0.32 | 8.65 |
| Solar limit of a perfect absorber with the same gap (%) | 2.57 | 2.57 | 2.57 | 0.00 | 11.27 |
| Reflectance at 589 nm (%) | 13.38 | 13.37 | 13.38 | 0.00 | 15.47 |

The error bar of HSE06's gaps is the 0.0007 eV between its two meshes, and covers the mesh alone.

#### Limits

The least gap is 0.06 eV under the least direct one, and absorption between the two, which needs a phonon, is left out.

HSE06's own direct gap is as low as 3.27 eV at its few points, so the single shift's 3.31 eV is too high.

The shift rests on HSE06. Another hybrid can give another gap, which the error bars don't cover.

The exciton's radius is too small for the hydrogen model, so its binding is only a rough size.

Local fields differ between the axes, so they can change the birefringence by far more than its error bar here. A self-consistent response to a field includes them, and this spectrum doesn't.



Further known sources of error: the limited number of empty bands.

## Carrier masses of Mg5Sb4S2O9 (F1)

The bands are VASP's, in r²SCAN, with a Hubbard U where the polymorph has one.

The values are those of state F1-1, which stands for the polymorph.

### The bands

The cell, in Å, is the one relaxed in r²SCAN+rVV10, with 20 atoms. Tensors below are in its Cartesian frame, directions in square brackets are the nearest short multiples of its vectors, within 8°, and k-points are fractions of its reciprocal vectors.

```
    5.2247     0.0042     0.0381
   -2.5480     7.6908    -0.0619
   -0.5722    -3.0492     8.2861
```

The density was found in r²SCAN without spin–orbit coupling, in VASP, with plane waves to 500 eV on a 5×4×3 mesh. rVV10, which serves the forces, is left out.

VASP printed these iterations, with the energy, its change and the residuals:

```
       N       E                     dE             d eps       ncg     rms          rms(c)
DAV:   1    -0.233980948633E+03   -0.23398E+03   -0.78432E+00 10628   0.437E+01    0.541E+00
DAV:   2    -0.233144144482E+03    0.83680E+00   -0.20365E+00 10308   0.322E+01    0.142E+00
DAV:   3    -0.233174451296E+03   -0.30307E-01   -0.70163E-01 11020   0.838E+00    0.117E+00
DAV:   4    -0.233167301272E+03    0.71500E-02   -0.60007E-02 10756   0.336E+00    0.680E-01
DAV:   5    -0.233168841567E+03   -0.15403E-02   -0.85614E-03 10492   0.214E+00    0.247E-01
DAV:   6    -0.233168143572E+03    0.69799E-03   -0.45527E-03 10916   0.118E+00    0.605E-02
DAV:   7    -0.233168154917E+03   -0.11344E-04   -0.90704E-04  8916   0.263E-01    0.366E-02
DAV:   8    -0.233168158097E+03   -0.31807E-05   -0.35407E-05  4444   0.178E-01
   1 F= -.23316816E+03 E0= -.23316816E+03  d E =-.799510E-13
```

Transport needs the bands' slopes within a few kT of each edge, which a uniform mesh smooths over where a valley is narrow. So the levels were found on an 8×6×6 mesh, and its spacing was then halved, up to three times, wherever a band bends sharply near an edge. That gave 210 distinct k-points, 148 of them on the uniform mesh. 5 valence and 4 conduction bands come within 1.2 eV of the edges, and BoltzTraP2 fitted each by a Fourier series that reaches 92 Å in real space. The density, the levels and the fit took 1103 s on 16 CPUs (Intel Xeon).

These are the levels in eV that VASP returned at the 160 k-points that come nearest to either edge, with the nearest first. V1 is the highest valence level and C1 the lowest conduction level.

| k | V3 | V2 | V1 | C1 | C2 | C3 |
| --- | --- | --- | --- | --- | --- | --- |
| (0.5, 0.5, 0) | 2.3248 | 2.4910 | 2.9612 | 5.6322 | 5.8247 | 6.2592 |
| (0.5, 0, 0.167) | 2.2850 | 2.5636 | 2.7921 | 5.5814 | 6.1623 | 6.6298 |
| (0.5, 0, 0) | 2.3059 | 2.5730 | 2.8245 | 5.5835 | 6.1491 | 6.6428 |
| (0.5, 0.417, 0) | 2.3202 | 2.5062 | 2.9531 | 5.6610 | 5.8191 | 6.2278 |
| (0.5, 0, 0.333) | 2.2331 | 2.5314 | 2.7408 | 5.5890 | 6.1670 | 6.5833 |
| (0.5, 0.5, 0.083) | 2.3282 | 2.5029 | 2.9486 | 5.6343 | 5.8272 | 6.2689 |
| (0.438, −0.417, −0.083) | 2.3334 | 2.5068 | 2.9463 | 5.6406 | 5.8431 | 6.2590 |
| (0.5, 0.417, 0.083) | 2.3176 | 2.4962 | 2.9437 | 5.6478 | 5.8278 | 6.2431 |
| (0.438, 0.5, −0.083) | 2.3399 | 2.5255 | 2.9436 | 5.6293 | 5.8460 | 6.2408 |
| (0.438, 0.5, 0) | 2.3270 | 2.5001 | 2.9433 | 5.6314 | 5.8386 | 6.2373 |
| (0.5, 0, 0.417) | 2.2096 | 2.5151 | 2.7269 | 5.5957 | 6.1618 | 6.5669 |
| (0.438, −0.417, 0) | 2.3248 | 2.5017 | 2.9421 | 5.6583 | 5.8306 | 6.2464 |
| (0.5, 0, 0.5) | 2.2003 | 2.5087 | 2.7225 | 5.5988 | 6.1590 | 6.5612 |
| (0.5, 0.417, −0.083) | 2.3309 | 2.5339 | 2.9373 | 5.6776 | 5.8148 | 6.2292 |
| (0.5, 0.333, 0) | 2.3177 | 2.5329 | 2.9299 | 5.7226 | 5.8123 | 6.2124 |
| (0.438, 0.417, 0) | 2.3228 | 2.5218 | 2.9292 | 5.6601 | 5.8328 | 6.1998 |
| (0.375, 0, 0.333) | 2.2670 | 2.5902 | 2.6865 | 5.6101 | 6.1751 | 6.5477 |
| (0.5, 0.083, 0.5) | 2.2098 | 2.5235 | 2.7222 | 5.6106 | 6.1159 | 6.5281 |
| (0.438, 0, 0.5) | 2.2112 | 2.5169 | 2.7207 | 5.6114 | 6.1518 | 6.5501 |
| (0.5, 0.083, 0.417) | 2.2109 | 2.5164 | 2.7321 | 5.6117 | 6.1107 | 6.5129 |
| (0.438, −0.417, −0.167) | 2.3453 | 2.5314 | 2.9259 | 5.6289 | 5.8603 | 6.2876 |
| (0.438, 0.417, −0.083) | 2.3428 | 2.5549 | 2.9250 | 5.6737 | 5.8303 | 6.2047 |
| (0.375, 0, 0.167) | 2.2985 | 2.5993 | 2.7156 | 5.6132 | 6.1623 | 6.5752 |
| (0.438, −0.333, 0) | 2.3163 | 2.5265 | 2.9244 | 5.7208 | 5.8341 | 6.2167 |
| (0.5, 0.333, 0.083) | 2.3040 | 2.5121 | 2.9240 | 5.6956 | 5.8282 | 6.2233 |
| (0.438, 0.083, 0.417) | 2.2090 | 2.5163 | 2.7165 | 5.6145 | 6.1110 | 6.4930 |
| (0.375, −0.417, −0.25) | 2.3793 | 2.6006 | 2.8707 | 5.6149 | 5.9278 | 6.2975 |
| (0.438, 0.5, −0.167) | 2.3557 | 2.5616 | 2.9195 | 5.6305 | 5.8585 | 6.2600 |
| (0.438, 0, −0.417) | 2.2167 | 2.5073 | 2.7358 | 5.6193 | 6.1411 | 6.5524 |
| (0.438, 0.5, 0.083) | 2.3202 | 2.4960 | 2.9185 | 5.6381 | 5.8365 | 6.2520 |
| (0.438, −0.417, −0.25) | 2.3550 | 2.5658 | 2.8872 | 5.6224 | 5.8817 | 6.3219 |
| (0.375, −0.417, −0.167) | 2.3664 | 2.5662 | 2.9022 | 5.6227 | 5.9040 | 6.2613 |
| (0.438, −0.333, −0.167) | 2.3237 | 2.5201 | 2.9151 | 5.6678 | 5.8661 | 6.2655 |
| (0.5, 0.5, 0.167) | 2.3365 | 2.5329 | 2.9143 | 5.6382 | 5.8363 | 6.2944 |
| (0.438, −0.417, 0.083) | 2.3234 | 2.5181 | 2.9143 | 5.6775 | 5.8247 | 6.2548 |
| (0.438, 0.083, 0.5) | 2.2050 | 2.5062 | 2.7189 | 5.6248 | 6.1022 | 6.5047 |
| (0.375, −0.333, −0.333) | 2.3649 | 2.6062 | 2.8342 | 5.6252 | 5.9678 | 6.3429 |
| (0.375, −0.417, −0.083) | 2.3494 | 2.5335 | 2.9119 | 5.6359 | 5.8847 | 6.2340 |
| (0.5, 0.417, 0.167) | 2.3212 | 2.5089 | 2.9119 | 5.6409 | 5.8409 | 6.2694 |
| (0.312, −0.417, −0.25) | 2.3950 | 2.6324 | 2.8132 | 5.6264 | 5.9924 | 6.2594 |
| (0.5, 0.333, −0.083) | 2.3350 | 2.5641 | 2.9112 | 5.7570 | 5.7923 | 6.2163 |
| (0.375, 0.167, 0.167) | 2.2751 | 2.5510 | 2.7481 | 5.6273 | 6.0584 | 6.3841 |
| (0.375, −0.333, 0.5) | 2.3337 | 2.6431 | 2.7609 | 5.6283 | 6.0101 | 6.3710 |
| (0.5, 0.5, 0.5) | 2.3235 | 2.6383 | 2.7866 | 5.6288 | 5.8987 | 6.3738 |
| (0.5, 0.167, −0.333) | 2.2726 | 2.6144 | 2.7312 | 5.6310 | 6.0456 | 6.4674 |
| (0.438, 0.5, −0.25) | 2.3656 | 2.5979 | 2.8781 | 5.6310 | 5.8761 | 6.2869 |
| (0.375, −0.333, −0.083) | 2.3369 | 2.5299 | 2.9063 | 5.6798 | 5.8946 | 6.2361 |
| (0.375, 0.5, −0.333) | 2.3773 | 2.6494 | 2.8001 | 5.6340 | 5.9401 | 6.2678 |
| (0.375, 0.5, −0.167) | 2.3717 | 2.5914 | 2.8851 | 5.6347 | 5.8975 | 6.2220 |
| (0.375, 0.5, −0.25) | 2.3829 | 2.6251 | 2.8485 | 5.6347 | 5.9181 | 6.2471 |
| (0.438, −0.25, −0.083) | 2.3038 | 2.5300 | 2.9031 | 5.7108 | 5.9108 | 6.2500 |
| (0.375, 0.5, −0.083) | 2.3512 | 2.5543 | 2.9004 | 5.6350 | 5.8822 | 6.2006 |
| (0.438, 0.333, 0) | 2.3235 | 2.5436 | 2.9030 | 5.7098 | 5.8241 | 6.2238 |
| (0.5, 0.5, 0.333) | 2.3401 | 2.6045 | 2.8256 | 5.6355 | 5.8743 | 6.3523 |
| (0.312, −0.417, −0.167) | 2.3799 | 2.6004 | 2.8378 | 5.6357 | 5.9649 | 6.2214 |
| (0.375, −0.333, −0.25) | 2.3626 | 2.5763 | 2.8749 | 5.6363 | 5.9376 | 6.3092 |
| (0.375, −0.333, −0.167) | 2.3512 | 2.5480 | 2.9017 | 5.6549 | 5.9119 | 6.2699 |
| (0.5, 0.167, −0.167) | 2.3216 | 2.6091 | 2.8030 | 5.6368 | 6.0379 | 6.4504 |
| (0.5, 0.417, −0.167) | 2.3436 | 2.5693 | 2.9012 | 5.6871 | 5.8218 | 6.2463 |
| (0.5, 0.417, 0.25) | 2.3259 | 2.5392 | 2.8667 | 5.6377 | 5.8595 | 6.2974 |
| (0.375, 0.5, 0) | 2.3307 | 2.5222 | 2.8911 | 5.6386 | 5.8728 | 6.1919 |
| (0.5, 0.167, 0.167) | 2.2767 | 2.5266 | 2.8389 | 5.6390 | 6.0153 | 6.3901 |
| (0.5, 0.5, 0.25) | 2.3430 | 2.5700 | 2.8687 | 5.6390 | 5.8531 | 6.3258 |
| (0.375, 0.5, 0.5) | 2.3286 | 2.6473 | 2.7228 | 5.6391 | 5.9575 | 6.2885 |
| (0.5, 0.167, 0.5) | 2.2318 | 2.5612 | 2.7238 | 5.6405 | 6.0267 | 6.4438 |
| (0.438, 0.417, −0.167) | 2.3599 | 2.5917 | 2.8969 | 5.6845 | 5.8356 | 6.2202 |
| (0.5, 0.167, 0) | 2.3190 | 2.5624 | 2.8615 | 5.6415 | 6.0277 | 6.4110 |
| (0.5, 0.25, 0) | 2.3205 | 2.5518 | 2.8965 | 5.6992 | 5.9030 | 6.2743 |
| (0.5, 0.333, 0.167) | 2.2980 | 2.5086 | 2.8954 | 5.6783 | 5.8438 | 6.2424 |
| (0.438, −0.333, 0.083) | 2.3242 | 2.5520 | 2.8948 | 5.7437 | 5.8296 | 6.2198 |
| (0.5, 0.25, 0.083) | 2.2999 | 2.5288 | 2.8938 | 5.6895 | 5.9000 | 6.2755 |
| (0.5, 0.167, 0.333) | 2.2378 | 2.5257 | 2.7679 | 5.6447 | 6.0057 | 6.4056 |
| (0.438, −0.25, 0) | 2.3152 | 2.5491 | 2.8932 | 5.7234 | 5.9186 | 6.2341 |
| (0.438, 0.5, 0.167) | 2.3191 | 2.5153 | 2.8759 | 5.6458 | 5.8424 | 6.2807 |
| (0.25, −0.333, −0.333) | 2.4022 | 2.6700 | 2.7226 | 5.6467 | 6.1046 | 6.3175 |
| (0.375, 0, 0.5) | 2.2392 | 2.5413 | 2.7133 | 5.6469 | 6.1340 | 6.5219 |
| (0.438, 0.5, 0.25) | 2.3205 | 2.5495 | 2.8276 | 5.6483 | 5.8587 | 6.3133 |
| (0.375, 0.167, 0) | 2.3060 | 2.5745 | 2.7876 | 5.6490 | 6.0282 | 6.4648 |
| (0.375, 0, 0) | 2.3055 | 2.5723 | 2.7707 | 5.6506 | 6.1082 | 6.5852 |
| (0.375, −0.167, 0.5) | 2.2896 | 2.6221 | 2.7320 | 5.6508 | 6.0979 | 6.4053 |
| (0.375, −0.333, 0) | 2.3249 | 2.5286 | 2.8871 | 5.7068 | 5.8863 | 6.2200 |
| (0.438, 0.333, 0.083) | 2.3001 | 2.5196 | 2.8869 | 5.6903 | 5.8372 | 6.2175 |
| (0.438, −0.333, −0.25) | 2.3310 | 2.5432 | 2.8793 | 5.6513 | 5.8903 | 6.2981 |
| (0.375, −0.167, 0.333) | 2.2931 | 2.6415 | 2.7121 | 5.6529 | 6.1219 | 6.3933 |
| (0.375, 0.167, 0.333) | 2.2298 | 2.5318 | 2.7000 | 5.6533 | 6.0302 | 6.3749 |
| (0.312, −0.333, −0.167) | 2.3722 | 2.5856 | 2.8501 | 5.6539 | 5.9753 | 6.2488 |
| (0.375, −0.25, −0.167) | 2.3246 | 2.5444 | 2.8829 | 5.6986 | 5.9477 | 6.2726 |
| (0.375, 0.5, 0.167) | 2.3058 | 2.5132 | 2.8141 | 5.6556 | 5.8783 | 6.2190 |
| (0.375, 0.5, 0.333) | 2.3027 | 2.5783 | 2.7310 | 5.6557 | 5.9212 | 6.2688 |
| (0.25, −0.333, 0.5) | 2.3688 | 2.6406 | 2.6869 | 5.6579 | 6.1450 | 6.3680 |
| (0.312, 0.5, −0.167) | 2.3790 | 2.6131 | 2.8111 | 5.6605 | 5.9448 | 6.2083 |
| (0.5, 0.333, 0.333) | 2.2958 | 2.5554 | 2.8070 | 5.6622 | 5.8882 | 6.2795 |
| (0.375, 0.417, −0.083) | 2.3517 | 2.5740 | 2.8757 | 5.6830 | 5.8564 | 6.2008 |
| (0.312, 0.5, −0.083) | 2.3558 | 2.5788 | 2.8208 | 5.6637 | 5.9249 | 6.1776 |
| (0.5, 0.333, 0.5) | 2.2889 | 2.6262 | 2.7563 | 5.6639 | 5.9206 | 6.2960 |
| (0.5, 0.333, −0.167) | 2.3459 | 2.5977 | 2.8734 | 5.7552 | 5.8080 | 6.2340 |
| (0.438, −0.417, 0.167) | 2.3279 | 2.5484 | 2.8710 | 5.6864 | 5.8333 | 6.2815 |
| (0.375, −0.333, 0.333) | 2.3135 | 2.6204 | 2.7501 | 5.6683 | 5.9868 | 6.3383 |
| (0.312, −0.25, −0.25) | 2.3623 | 2.6007 | 2.8307 | 5.6740 | 6.0190 | 6.3093 |
| (0.375, −0.25, −0.25) | 2.3327 | 2.5615 | 2.8606 | 5.6760 | 5.9657 | 6.3107 |
| (0.25, −0.333, −0.167) | 2.3816 | 2.6181 | 2.7637 | 5.6769 | 6.0487 | 6.2236 |
| (0.375, 0, −0.167) | 2.2877 | 2.5303 | 2.7922 | 5.6770 | 6.0850 | 6.5626 |
| (0.375, 0, −0.333) | 2.2534 | 2.5092 | 2.7621 | 5.6775 | 6.0957 | 6.5281 |
| (0.312, −0.333, −0.083) | 2.3551 | 2.5577 | 2.8466 | 5.6785 | 5.9598 | 6.2133 |
| (0.375, −0.167, −0.333) | 2.2996 | 2.5682 | 2.8014 | 5.6803 | 6.0359 | 6.3889 |
| (0.375, 0.417, −0.167) | 2.3699 | 2.6090 | 2.8546 | 5.6941 | 5.8613 | 6.2238 |
| (0.375, 0.167, −0.167) | 2.3021 | 2.5821 | 2.7736 | 5.6861 | 5.9930 | 6.5029 |
| (0.375, −0.167, −0.167) | 2.3019 | 2.5411 | 2.8514 | 5.7120 | 6.0114 | 6.3370 |
| (0.25, −0.167, 0.5) | 2.3485 | 2.6497 | 2.6997 | 5.6873 | 6.1627 | 6.4290 |
| (0.375, 0.333, 0.167) | 2.2721 | 2.5217 | 2.7888 | 5.6906 | 5.8770 | 6.1987 |
| (0.375, −0.167, 0.167) | 2.3194 | 2.6078 | 2.7535 | 5.6919 | 6.0892 | 6.3436 |
| (0.375, 0.333, 0) | 2.3245 | 2.5553 | 2.8455 | 5.7053 | 5.8608 | 6.2360 |
| (0.312, −0.25, −0.167) | 2.3511 | 2.5776 | 2.8432 | 5.6994 | 5.9995 | 6.2681 |
| (0.5, 0.333, −0.333) | 2.3216 | 2.6453 | 2.7867 | 5.6963 | 5.8890 | 6.2777 |
| (0.375, 0.167, 0.5) | 2.2191 | 2.5001 | 2.7090 | 5.6977 | 5.9933 | 6.4067 |
| (0.25, 0.5, −0.333) | 2.3798 | 2.6230 | 2.6954 | 5.7000 | 6.0656 | 6.2524 |
| (0.25, −0.333, 0.333) | 2.3165 | 2.5737 | 2.6746 | 5.7040 | 6.1332 | 6.3215 |
| (0.25, 0.167, 0.167) | 2.2783 | 2.5793 | 2.6058 | 5.7048 | 6.1212 | 6.4012 |
| (0.25, 0.5, −0.167) | 2.3717 | 2.6228 | 2.7070 | 5.7063 | 6.0000 | 6.2244 |
| (0.375, 0.167, −0.333) | 2.2648 | 2.5279 | 2.7408 | 5.7068 | 5.9852 | 6.4595 |
| (0.25, −0.167, 0.333) | 2.3160 | 2.5791 | 2.7025 | 5.7101 | 6.1843 | 6.4325 |
| (0.375, 0.333, 0.333) | 2.2457 | 2.5381 | 2.7103 | 5.7122 | 5.8916 | 6.1994 |
| (0.375, −0.167, 0) | 2.3154 | 2.5621 | 2.8252 | 5.7222 | 6.0430 | 6.2996 |
| (0.25, 0, 0.333) | 2.3083 | 2.5928 | 2.6529 | 5.7132 | 6.1297 | 6.5546 |
| (0.25, −0.167, −0.333) | 2.3592 | 2.6503 | 2.7434 | 5.7142 | 6.0926 | 6.3956 |
| (0.25, 0.5, 0.5) | 2.3341 | 2.5590 | 2.6819 | 5.7170 | 6.0945 | 6.2013 |
| (0.375, −0.333, 0.167) | 2.3208 | 2.5679 | 2.8055 | 5.7191 | 5.9154 | 6.2611 |
| (0.375, 0.333, −0.167) | 2.3556 | 2.6143 | 2.8185 | 5.7659 | 5.8188 | 6.2987 |
| (0.375, 0.333, 0.5) | 2.2672 | 2.5724 | 2.7010 | 5.7269 | 5.9047 | 6.2405 |
| (0.25, 0.5, 0) | 2.3175 | 2.5659 | 2.7065 | 5.7274 | 5.9556 | 6.1517 |
| (0.25, −0.333, 0) | 2.3416 | 2.5581 | 2.7405 | 5.7288 | 6.0327 | 6.1641 |
| (0.25, 0.167, 0.333) | 2.2695 | 2.5633 | 2.6230 | 5.7331 | 6.0687 | 6.4298 |
| (0.25, 0, 0.167) | 2.3078 | 2.5608 | 2.6447 | 5.7342 | 6.1257 | 6.5502 |
| (0.25, 0.5, 0.333) | 2.2824 | 2.5479 | 2.6382 | 5.7433 | 6.0493 | 6.1471 |
| (0.25, −0.333, 0.167) | 2.3103 | 2.5417 | 2.6884 | 5.7447 | 6.0741 | 6.2127 |
| (0.25, 0.167, 0) | 2.2898 | 2.5819 | 2.6157 | 5.7463 | 6.0961 | 6.4143 |
| (0.25, 0.333, 0) | 2.2922 | 2.5783 | 2.6556 | 5.7487 | 6.0217 | 6.2205 |
| (0.25, 0.5, 0.167) | 2.2793 | 2.5376 | 2.6637 | 5.7497 | 5.9677 | 6.1329 |
| (0.25, 0.333, 0.167) | 2.2560 | 2.5538 | 2.6343 | 5.7500 | 6.0012 | 6.1983 |
| (0.375, 0.333, −0.333) | 2.3248 | 2.6323 | 2.7376 | 5.7505 | 5.8646 | 6.2941 |
| (0.25, 0, 0.5) | 2.3034 | 2.6246 | 2.6646 | 5.7543 | 6.0980 | 6.4839 |
| (0.125, −0.333, −0.333) | 2.3520 | 2.5628 | 2.6820 | 5.7570 | 6.2409 | 6.3256 |
| (0.25, −0.167, −0.167) | 2.3438 | 2.6052 | 2.7614 | 5.7668 | 6.0506 | 6.3436 |
| (0.25, −0.167, 0.167) | 2.3073 | 2.5454 | 2.6960 | 5.7716 | 6.1336 | 6.3763 |
| (0.125, −0.333, −0.167) | 2.3381 | 2.5506 | 2.6419 | 5.7828 | 6.1414 | 6.3047 |
| (0.125, −0.167, −0.333) | 2.3629 | 2.6025 | 2.7091 | 5.7928 | 6.1086 | 6.4493 |
| (0.25, 0.333, −0.167) | 2.3224 | 2.5933 | 2.6698 | 5.7933 | 5.9790 | 6.3108 |
| (0, 0, 0.5) | 2.3123 | 2.5442 | 2.7424 | 5.9191 | 6.0742 | 6.4323 |
| (0.125, −0.167, 0.5) | 2.3512 | 2.5685 | 2.7228 | 5.7967 | 6.1433 | 6.4556 |
| (0.125, −0.333, 0.5) | 2.3268 | 2.5437 | 2.6974 | 5.7993 | 6.2356 | 6.3684 |
| (0.25, 0.333, 0.333) | 2.2428 | 2.5312 | 2.6310 | 5.7997 | 5.9541 | 6.2312 |
| (0.25, 0, 0) | 2.3208 | 2.5440 | 2.6558 | 5.8018 | 6.0719 | 6.5140 |
| (0.25, −0.167, 0) | 2.3216 | 2.5632 | 2.7216 | 5.8035 | 6.0717 | 6.3159 |
| (0.125, 0.5, −0.167) | 2.2942 | 2.4977 | 2.6209 | 5.8045 | 6.1509 | 6.3136 |
| (0, 0, 0.333) | 2.2988 | 2.5291 | 2.7294 | 5.9569 | 6.0665 | 6.4143 |
| (0.125, 0.5, −0.333) | 2.2991 | 2.5243 | 2.6591 | 5.8119 | 6.1920 | 6.3513 |
| (0.25, 0.167, 0.5) | 2.2560 | 2.5233 | 2.6752 | 5.8135 | 6.0111 | 6.4185 |
| (0.25, 0, −0.333) | 2.2934 | 2.5833 | 2.7181 | 5.8191 | 6.0534 | 6.4464 |
| (0.25, 0.167, −0.167) | 2.3056 | 2.5213 | 2.6810 | 5.8236 | 6.0265 | 6.4348 |
| (0, 0.167, 0.5) | 2.2914 | 2.5468 | 2.7125 | 5.9095 | 6.1672 | 6.4007 |

BoltzTraP2 returned 2.9611 eV for the valence band's top and 5.5770 eV for the conduction band's bottom. Their difference is a gap of 2.616 eV, against 2.569 eV in the run that relaxed the cell, which had rVV10 and other settings. A semilocal gap is too narrow, and a hybrid functional widens it by mixing in exact exchange. In separate runs in our DFT code, the dielectric-dependent hybrid of r²SCAN made this state's gap 1.411 eV wider than r²SCAN did, so for transport the two sides were moved that much further apart. That matters only for carriers that heat excites across it, and leaves the masses as they are.

A series can swing between its points, so 40 further k-points beside the edges were calculated and kept out of the fit:

| k | V1 calculated | V1 fitted | C1 calculated | C1 fitted |
| --- | --- | --- | --- | --- |
| (0.379, −0.012, 0.326) | 2.6876 | 2.6884 | 5.6080 | 5.6084 |
| (0.355, −0.009, 0.352) | 2.6758 | 2.6771 | 5.6254 | 5.6255 |
| (0.363, 0.032, 0.286) | 2.6833 | 2.6832 | 5.6113 | 5.6109 |
| (0.324, 0.059, 0.371) | 2.6658 | 2.6625 | 5.6564 | 5.6559 |
| (0.379, −0.345, −0.174) | 2.9032 | 2.9031 | 5.6473 | 5.6473 |
| (0.355, −0.342, −0.148) | 2.8928 | 2.8931 | 5.6531 | 5.6530 |
| (0.363, −0.302, −0.214) | 2.8797 | 2.8801 | 5.6581 | 5.6581 |
| (0.324, −0.274, −0.129) | 2.8576 | 2.8574 | 5.6967 | 5.6969 |
| (−0.496, −0.012, −0.007) | 2.8246 | 2.8246 | 5.5838 | 5.5836 |
| (0.48, −0.009, 0.019) | 2.8219 | 2.8220 | 5.5852 | 5.5846 |
| (0.488, 0.032, −0.047) | 2.8217 | 2.8219 | 5.5859 | 5.5846 |
| (0.449, 0.059, 0.038) | 2.8142 | 2.8160 | 5.5914 | 5.5893 |
| (−0.496, −0.012, 0.159) | 2.7937 | 2.7937 | 5.5821 | 5.5817 |
| (0.48, −0.009, 0.185) | 2.7771 | 2.7770 | 5.5780 | 5.5779 |
| (0.488, 0.032, 0.12) | 2.8081 | 2.8084 | 5.5821 | 5.5819 |
| (0.449, 0.059, 0.205) | 2.7669 | 2.7680 | 5.5822 | 5.5825 |
| (−0.496, −0.012, 0.326) | 2.7420 | 2.7419 | 5.5889 | 5.5888 |
| (0.48, −0.009, 0.352) | 2.7299 | 2.7295 | 5.5866 | 5.5868 |
| (0.488, 0.032, 0.286) | 2.7537 | 2.7542 | 5.5859 | 5.5863 |
| (0.449, 0.059, 0.371) | 2.7227 | 2.7227 | 5.5982 | 5.5984 |
| (−0.496, −0.012, 0.493) | 2.7225 | 2.7225 | 5.5991 | 5.5991 |
| (0.48, −0.009, −0.481) | 2.7235 | 2.7235 | 5.6009 | 5.6009 |
| (0.488, 0.032, 0.453) | 2.7234 | 2.7234 | 5.5998 | 5.5998 |
| (0.449, 0.059, −0.462) | 2.7239 | 2.7237 | 5.6162 | 5.6162 |
| (−0.496, 0.322, −0.007) | 2.9254 | 2.9255 | 5.7296 | 5.7297 |
| (0.48, 0.325, 0.019) | 2.9218 | 2.9216 | 5.7151 | 5.7144 |
| (0.488, 0.365, −0.047) | 2.9321 | 2.9320 | 5.7161 | 5.7201 |
| (0.449, 0.392, 0.038) | 2.9245 | 2.9244 | 5.6695 | 5.6708 |
| (−0.496, 0.322, 0.159) | 2.8971 | 2.8971 | 5.6839 | 5.6836 |
| (0.48, 0.325, 0.185) | 2.8719 | 2.8718 | 5.6809 | 5.6800 |
| (0.488, 0.365, 0.12) | 2.9167 | 2.9167 | 5.6711 | 5.6726 |
| (0.449, 0.392, 0.205) | 2.8523 | 2.8519 | 5.6577 | 5.6609 |
| (−0.496, 0.488, −0.007) | 2.9608 | 2.9608 | 5.6330 | 5.6330 |
| (0.48, 0.491, 0.019) | 2.9576 | 2.9575 | 5.6324 | 5.6323 |
| (0.488, −0.468, −0.047) | 2.9580 | 2.9580 | 5.6333 | 5.6333 |
| (0.449, −0.441, 0.038) | 2.9405 | 2.9405 | 5.6525 | 5.6522 |
| (−0.496, 0.488, 0.159) | 2.9198 | 2.9198 | 5.6348 | 5.6350 |
| (0.48, 0.491, 0.185) | 2.8954 | 2.8954 | 5.6397 | 5.6399 |
| (0.488, −0.468, 0.12) | 2.9295 | 2.9294 | 5.6488 | 5.6479 |
| (0.449, −0.441, 0.205) | 2.8606 | 2.8607 | 5.6704 | 5.6702 |

Over all the bands, weighted by how near each level is to its edge, the root mean square miss is 0.8 meV. The series overshoots the calculated edges by 4 meV at most.

### Valleys and band edges

A valley is a minimum of a band's distance from the gap. Minima with a barrier of under 15 meV between them count as one valley, which is placed at a point of symmetry if it holds one, and its depth is that of its lowest point. These lie within 0.3 eV of their edge. Copies are those that symmetry makes, less any that are joined in that way, and more copies or bands hold more carriers at the same energy.

| Carriers | k | Depth (eV) | Copies | Bands |
| --- | --- | --- | --- | --- |
| holes | (0.5, 0.5, 0) | 0.000 | 1 | 1 |
| holes | (0, 0, 0.5) | 0.219 | 1 | 1 |
| holes | (−0.264, 0.317, 0.375) | 0.288 | 2 | 1 |
| electrons | (0.5, 0, 0) | 0.000 | 1 | 1 |
| electrons | (0.361, −0.4, −0.375) | 0.032 | 2 | 1 |
| electrons | (0.5, 0.35, −0.104) | 0.212 | 2 | 1 |

The highest valence band is 0.38 eV wide among the calculated points, and the lowest conduction band 0.46 eV.

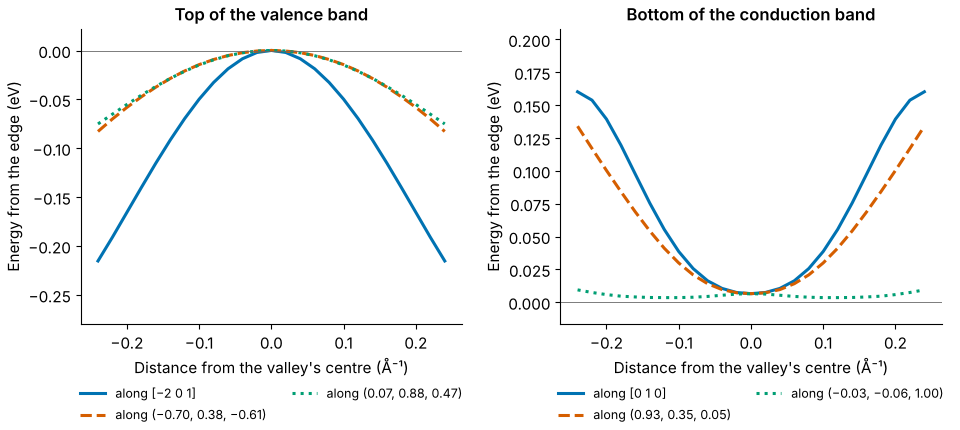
The interpolated bands of Mg5Sb4S2O9 (F1) near each edge, in r²SCAN, along the three principal axes of that side's conductivity. Thick lines are the band at the edge, and thin ones any of the next three that come into view. The two panels have their own scales.

The band at the holes' edge, in eV from that edge, through k = (0.5, 0.5, 0):

| Distance (Å⁻¹) | Along [−2 0 1] | Along (−0.70, 0.38, −0.61) | Along (0.07, 0.88, 0.47) |
| --- | --- | --- | --- |
| −0.24 | −0.2153 | −0.0828 | −0.0751 |
| −0.22 | −0.1910 | −0.0700 | −0.0651 |
| −0.20 | −0.1656 | −0.0582 | −0.0552 |
| −0.18 | −0.1402 | −0.0474 | −0.0457 |
| −0.16 | −0.1153 | −0.0375 | −0.0368 |
| −0.14 | −0.0916 | −0.0286 | −0.0285 |
| −0.12 | −0.0696 | −0.0209 | −0.0212 |
| −0.10 | −0.0498 | −0.0144 | −0.0148 |
| −0.08 | −0.0327 | −0.0092 | −0.0095 |
| −0.06 | −0.0187 | −0.0051 | −0.0053 |
| −0.04 | −0.0084 | −0.0022 | −0.0023 |
| −0.02 | −0.0020 | −0.0005 | −0.0005 |
| 0.00 | 0.0001 | 0.0001 | 0.0001 |
| 0.02 | −0.0020 | −0.0005 | −0.0005 |
| 0.04 | −0.0084 | −0.0022 | −0.0023 |
| 0.06 | −0.0187 | −0.0051 | −0.0053 |
| 0.08 | −0.0327 | −0.0092 | −0.0095 |
| 0.10 | −0.0498 | −0.0144 | −0.0148 |
| 0.12 | −0.0696 | −0.0209 | −0.0212 |
| 0.14 | −0.0916 | −0.0286 | −0.0285 |
| 0.16 | −0.1153 | −0.0375 | −0.0368 |
| 0.18 | −0.1402 | −0.0474 | −0.0457 |
| 0.20 | −0.1656 | −0.0582 | −0.0552 |
| 0.22 | −0.1910 | −0.0700 | −0.0651 |
| 0.24 | −0.2153 | −0.0828 | −0.0751 |

Its rise is its mean move away from the gap at ±0.04 Å⁻¹, and a parabola has m/mₑ = 3.81 eV Å² × k² over that rise. These masses are the fitted series' at this one point, and the next section's average over all the warm carriers.

| Along | Rise (meV) | Mass (mₑ) |
| --- | --- | --- |
| [−2 0 1] | 8.50 | 0.72 |
| (−0.70, 0.38, −0.61) | 2.30 | 2.7 |
| (0.07, 0.88, 0.47) | 2.40 | 2.5 |

The band at the electrons' edge, in eV from that edge, through k = (0.5, 0, 0):

| Distance (Å⁻¹) | Along [0 1 0] | Along (0.93, 0.35, 0.05) | Along (−0.03, −0.06, 1.00) |
| --- | --- | --- | --- |
| −0.24 | 0.1602 | 0.1340 | 0.0094 |
| −0.22 | 0.1538 | 0.1170 | 0.0074 |
| −0.20 | 0.1394 | 0.1003 | 0.0058 |
| −0.18 | 0.1196 | 0.0842 | 0.0046 |
| −0.16 | 0.0974 | 0.0687 | 0.0040 |
| −0.14 | 0.0754 | 0.0542 | 0.0036 |
| −0.12 | 0.0554 | 0.0411 | 0.0035 |
| −0.10 | 0.0386 | 0.0299 | 0.0035 |
| −0.08 | 0.0256 | 0.0208 | 0.0038 |
| −0.06 | 0.0163 | 0.0141 | 0.0044 |
| −0.04 | 0.0105 | 0.0096 | 0.0053 |
| −0.02 | 0.0074 | 0.0072 | 0.0062 |
| 0.00 | 0.0065 | 0.0065 | 0.0065 |
| 0.02 | 0.0074 | 0.0072 | 0.0062 |
| 0.04 | 0.0105 | 0.0096 | 0.0053 |
| 0.06 | 0.0163 | 0.0141 | 0.0044 |
| 0.08 | 0.0256 | 0.0208 | 0.0038 |
| 0.10 | 0.0386 | 0.0299 | 0.0035 |
| 0.12 | 0.0554 | 0.0411 | 0.0035 |
| 0.14 | 0.0754 | 0.0542 | 0.0036 |
| 0.16 | 0.0974 | 0.0687 | 0.0040 |
| 0.18 | 0.1196 | 0.0842 | 0.0046 |
| 0.20 | 0.1394 | 0.1003 | 0.0058 |
| 0.22 | 0.1538 | 0.1170 | 0.0074 |
| 0.24 | 0.1602 | 0.1340 | 0.0094 |

Its rises and masses are found in the same way.

| Along | Rise (meV) | Mass (mₑ) |
| --- | --- | --- |
| [0 1 0] | 4.00 | 1.5 |
| (0.93, 0.35, 0.05) | 3.10 | 2.0 |
| (−0.03, −0.06, 1.00) | −1.20 | bends towards the gap |

### Effective masses

The mass that counts for conduction averages over every valley and band that the carriers occupy. With one time τ between collisions, σ = ne²τ/m, so the calculated σ/τ and n give the tensor 1/m without any knowledge of τ.

For holes at 300 K, BoltzTraP2 returned these densities and conductivities, with σ/τ in 10¹⁶ S/(m s):

| Fermi level into the band (eV) | Holes per cm³ | xx | xy | xz | yy | yz | zz |
| --- | --- | --- | --- | --- | --- | --- | --- |
| −0.220 | 1.21×10¹⁶ | 0.0261 | 0.0051 | −0.0121 | 0.0137 | −0.0054 | 0.0234 |
| −0.200 | 2.63×10¹⁶ | 0.0565 | 0.0112 | −0.0262 | 0.0296 | −0.0118 | 0.0507 |
| −0.180 | 5.69×10¹⁶ | 0.1225 | 0.0242 | −0.0568 | 0.0642 | −0.0255 | 0.1100 |
| −0.160 | 1.23×10¹⁷ | 0.2654 | 0.0524 | −0.1230 | 0.1392 | −0.0552 | 0.2383 |
| −0.140 | 2.67×10¹⁷ | 0.5748 | 0.1134 | −0.2663 | 0.3015 | −0.1195 | 0.5161 |
| −0.120 | 5.78×10¹⁷ | 1.2436 | 0.2453 | −0.5761 | 0.6522 | −0.2586 | 1.1165 |
| −0.100 | 1.25×10¹⁸ | 2.6852 | 0.5296 | −1.2434 | 1.4075 | −0.5581 | 2.4100 |
| −0.080 | 2.68×10¹⁸ | 5.7719 | 1.1375 | −2.6701 | 3.0230 | −1.1986 | 5.1772 |
| −0.060 | 5.72×10¹⁸ | 12.2919 | 2.4190 | −5.6748 | 6.4263 | −2.5478 | 11.0116 |
| −0.040 | 1.20×10¹⁹ | 25.6951 | 5.0420 | −11.8135 | 13.3841 | −5.3061 | 22.9591 |
| −0.020 | 2.43×10¹⁹ | 51.9060 | 10.1279 | −23.6718 | 26.8396 | −10.6411 | 46.1424 |
| 0.000 | 4.68×10¹⁹ | 99.2149 | 19.1676 | −44.5904 | 50.6114 | −20.0781 | 87.3746 |
| +0.020 | 8.39×10¹⁹ | 176.0390 | 33.4931 | −77.2546 | 87.7705 | −34.8986 | 152.6220 |

Between those rows, the 1.0×10¹⁷ holes per cm³ of a net doping of 10¹⁷ have this σ/τ, in the same unit:

```
    0.2152     0.0425    -0.0997
    0.0425     0.1129    -0.0448
   -0.0997    -0.0448     0.1932
```

Dividing by ne²/mₑ = 0.2818, also in that unit, gives 1/m in 1/mₑ:

```
    0.764     0.151    -0.354
    0.151     0.401    -0.159
   -0.354    -0.159     0.686
```

Its principal masses are 0.87 along [2 0 −1], 2.7 along (0.70, −0.38, 0.61) and 3.0 along (0.07, 0.88, 0.47). The conductivity mass of grains side by side is their harmonic mean, 1.62 mₑ. The Fermi level lies 0.165 eV from the edge, inside the gap, where one parabolic band of free electrons would hold 4.17×10¹⁶ per cm³. The density-of-states mass is therefore (1.00×10¹⁷/4.17×10¹⁶)^(2/3) = 1.79 mₑ.

With four different tenths of the k-points left out of the fit, though never the two at the edges, the conductivity mass is 1.620, 1.622, 1.620 and 1.622. Its largest change, 0.0019 mₑ, is taken as the error from the sampling.

For electrons at 300 K, BoltzTraP2 returned these densities and conductivities, with σ/τ in 10¹⁶ S/(m s):

| Fermi level into the band (eV) | Electrons per cm³ | xx | xy | xz | yy | yz | zz |
| --- | --- | --- | --- | --- | --- | --- | --- |
| −0.250 | 1.40×10¹⁶ | 0.0194 | −0.0027 | 0.0003 | 0.0254 | 0.0011 | 0.0042 |
| −0.230 | 3.04×10¹⁶ | 0.0421 | −0.0058 | 0.0007 | 0.0550 | 0.0024 | 0.0091 |
| −0.210 | 6.59×10¹⁶ | 0.0913 | −0.0126 | 0.0015 | 0.1192 | 0.0053 | 0.0198 |
| −0.190 | 1.43×10¹⁷ | 0.1979 | −0.0273 | 0.0033 | 0.2583 | 0.0114 | 0.0429 |
| −0.170 | 3.09×10¹⁷ | 0.4288 | −0.0591 | 0.0071 | 0.5597 | 0.0247 | 0.0929 |
| −0.150 | 6.70×10¹⁷ | 0.9288 | −0.1281 | 0.0154 | 1.2125 | 0.0535 | 0.2013 |
| −0.130 | 1.45×10¹⁸ | 2.0108 | −0.2775 | 0.0332 | 2.6248 | 0.1158 | 0.4357 |
| −0.110 | 3.14×10¹⁸ | 4.3466 | −0.6003 | 0.0710 | 5.6736 | 0.2505 | 0.9422 |
| −0.090 | 6.77×10¹⁸ | 9.3659 | −1.2957 | 0.1495 | 12.2236 | 0.5404 | 2.0314 |
| −0.070 | 1.45×10¹⁹ | 20.0458 | −2.7835 | 0.3039 | 26.1551 | 1.1595 | 4.3534 |
| −0.050 | 3.08×10¹⁹ | 42.3184 | −5.9204 | 0.5716 | 55.1811 | 2.4605 | 9.2161 |
| −0.030 | 6.37×10¹⁹ | 86.9986 | −12.3449 | 0.8932 | 113.2760 | 5.1112 | 19.0597 |

Between those rows, the 1.0×10¹⁷ electrons per cm³ of a net doping of 10¹⁷ have this σ/τ, in the same unit:

```
    0.1386    -0.0191     0.0023
   -0.0191     0.1809     0.0080
    0.0023     0.0080     0.0300
```

Dividing by ne²/mₑ = 0.2818, also in that unit, gives 1/m in 1/mₑ:

```
    0.492    -0.068     0.008
   -0.068     0.642     0.028
    0.008     0.028     0.107
```

Its principal masses are 1.5 along [0 1 0], 2.1 along (0.93, 0.35, 0.05) and 9.6 along (−0.03, −0.06, 1.00). The conductivity mass of grains side by side is their harmonic mean, 2.42 mₑ. The Fermi level lies 0.199 eV from the edge, inside the gap, where one parabolic band of free electrons would hold 1.13×10¹⁶ per cm³. The density-of-states mass is therefore (1.00×10¹⁷/1.13×10¹⁶)^(2/3) = 4.28 mₑ.

With four different tenths of the k-points left out of the fit, though never the two at the edges, the conductivity mass is 2.409, 2.246, 2.416 and 2.384. Its largest change, 0.17 mₑ, is taken as the error from the sampling. BoltzTraP2's four fits and sums, for both carriers, took 14 s on 4 CPUs (Intel Xeon @ 2.80GHz).

Hotter carriers reach further from the edge, where a band is no longer a parabola and other valleys begin:

| Carriers | T (K) | Lightest | Middle | Heaviest | Conductivity mass | Density-of-states mass |
| --- | --- | --- | --- | --- | --- | --- |
| holes | 300 | 0.874 | 2.66 | 3.04 | 1.62 | 1.79 |
| holes | 600 | 1.25 | 3.36 | 4.70 | 2.29 | 2.08 |
| holes | 900 | 1.93 | 4.82 | 7.24 | 3.47 | 2.44 |
| electrons | 300 | 1.49 | 2.14 | 9.55 | 2.42 | 4.28 |
| electrons | 600 | 2.11 | 2.79 | 10.6 | 3.23 | 4.37 |
| electrons | 900 | 2.56 | 3.60 | 12.1 | 3.99 | 4.18 |

### The undoped crystal

A band holds carriers as N = 2(m kT/2πħ²)^(3/2) levels at its edge would, with m the density-of-states mass above. Heat then excites nᵢ = √(N_c N_v) exp(−E_g/2kT) of each kind. The gap is 2.616 + 1.411 = 4.027 eV, with the correction from the dielectric-dependent hybrid of r²SCAN, and is kept at its value for atoms at rest. Hybrids differ in how much exact exchange they mix in, and so in the gap. In the calculation of this polymorph's optics, HSE06 widens it by 3.248 − 2.569 = 0.679 eV. That would multiply nᵢ at 300 K by exp((1.411 − 0.679) eV/2kT), which is about 1.4×10⁶, and shows how uncertain nᵢ is.

| T (K) | N_c (per cm³) | N_v (per cm³) | E_g/2kT | nᵢ (per cm³) | Fermi level above the valence top (eV) |
| --- | --- | --- | --- | --- | --- |
| 300 | 2.22×10²⁰ | 6.02×10¹⁹ | 77.88 | 1.73×10⁻¹⁴ | 1.997 |
| 600 | 6.49×10²⁰ | 2.13×10²⁰ | 38.94 | 4540 | 1.985 |
| 900 | 1.11×10²¹ | 4.96×10²⁰ | 25.96 | 3.95×10⁹ | 1.982 |

### The Hall effect

With one kind of carrier alone, a Hall measurement gives n/r in place of the carriers' density n. With one time between collisions, the factor r is 1 for a single parabolic band, and departs from it where bands are warped or where light and heavy carriers conduct together. The sums were taken on a mesh of 99×75×63. For each carrier, S is the sum of v²(−∂f/∂E) along an axis, in 1/mₑ, and A is that of the slopes times the band's curvature in the plane of two axes, in 1/mₑ². For a field along axis 3, r₃ = A₁₂/(S₁S₂), and likewise for the others. None is given where the carriers would have to move along an axis with a mass over 3, since they would hop. A time that changes with energy would raise r. The fit and these sums took 8 s on 16 CPUs (AMD EPYC).

For holes, axes 1, 2 and 3 lie along [−2 0 1], (−0.70, 0.38, −0.61) and (0.07, 0.88, 0.47).

| T (K) | Per cm³ | S₁ | S₂ | S₃ | A₂₃ | A₁₃ | A₁₂ | r₃ |
| --- | --- | --- | --- | --- | --- | --- | --- | --- |
| 300 | 10¹⁷ | 1.144 | 0.3760 | 0.3292 | 0.1227 | 0.3826 | 0.4323 | 1.00 |
| 300 | 10¹⁹ | 1.137 | 0.3754 | 0.3266 | 0.1215 | 0.3772 | 0.4289 | 1.00 |
| 300 | 10²⁰ | 1.073 | 0.3693 | 0.3035 | 0.1107 | 0.3304 | 0.3992 | 1.01 |
| 600 | 10¹⁷ | 0.7940 | 0.2979 | 0.2170 | 0.06979 | 0.1954 | 0.2704 | 1.15 |
| 600 | 10¹⁹ | 0.7894 | 0.2968 | 0.2155 | 0.06910 | 0.1929 | 0.2683 | 1.16 |
| 600 | 10²⁰ | 0.7494 | 0.2875 | 0.2028 | 0.06311 | 0.1721 | 0.2498 | 1.17 |
| 900 | 10¹⁷ | 0.5093 | 0.2092 | 0.1461 | 0.03696 | 0.09670 | 0.1533 | 1.47 |
| 900 | 10¹⁹ | 0.5070 | 0.2085 | 0.1455 | 0.03668 | 0.09581 | 0.1523 | 1.48 |
| 900 | 10²⁰ | 0.4870 | 0.2026 | 0.1402 | 0.03421 | 0.08812 | 0.1438 | 1.50 |

For electrons, axes 1, 2 and 3 lie along [0 1 0], (0.93, 0.35, 0.05) and (−0.03, −0.06, 1.00).

| T (K) | Per cm³ | S₁ | S₂ | S₃ | A₂₃ | A₁₃ | A₁₂ | r₃ |
| --- | --- | --- | --- | --- | --- | --- | --- | --- |
| 300 | 10¹⁷ | 0.6690 | 0.4665 | 0.1047 | 0.02376 | 0.02540 | 0.3046 | 0.98 |
| 300 | 10¹⁹ | 0.6675 | 0.4652 | 0.1046 | 0.02355 | 0.02483 | 0.3029 | 0.98 |
| 300 | 10²⁰ | 0.6538 | 0.4535 | 0.1044 | 0.02190 | 0.01986 | 0.2879 | 0.97 |
| 600 | 10¹⁷ | 0.4599 | 0.3731 | 0.09471 | 0.01130 | −0.004496 | 0.1699 | 1.00 |
| 600 | 10¹⁹ | 0.4588 | 0.3726 | 0.09465 | 0.01124 | −0.004652 | 0.1692 | 1.00 |
| 600 | 10²⁰ | 0.4489 | 0.3682 | 0.09417 | 0.01066 | −0.006012 | 0.1629 | 1.00 |
| 900 | 10¹⁷ | 0.3498 | 0.3176 | 0.08372 | 0.004342 | −0.007035 | 0.1133 | 1.05 |
| 900 | 10¹⁹ | 0.3492 | 0.3173 | 0.08366 | 0.004301 | −0.007072 | 0.1130 | 1.05 |
| 900 | 10²⁰ | 0.3431 | 0.3145 | 0.08314 | 0.003930 | −0.007380 | 0.1097 | 1.05 |

### Limits

A mass's error bar is its largest change when a tenth of the k-points is left out of the fit. That covers the sampling alone, and not the functional or the model. Along (0.07, 0.88, 0.47) the holes' mass is over 3, so their motion that way would be by hopping, and band transport's values along it aren't to be believed. Along (−0.03, −0.06, 1.00) the electrons' mass is over 3, so their motion that way would be by hopping, and band transport's values along it aren't to be believed. Spin–orbit coupling is left out of F1-1, though heavy elements make up much of a band edge in the run that relaxed the cell, so that side's mass is uncertain. No Boltzmann mobility is given. It would need the static permittivity and the elastic constants of this cell from DFT. Whether the crystal can be doped is a question for its defects.

## Thermoelectric transport in Mg5Sb4S2O9 (F1)

The bands are VASP's, in r²SCAN, with a Hubbard U where the polymorph has one.

The values are those of state F1-1, which stands for the polymorph. The bands, and any rates of scattering, are those of the calculation of the carriers.

### From the bands alone

The Seebeck coefficient S is the mean entropy that a carrier takes with it, over its charge. It depends on how the time between collisions changes with energy, and not on its size, so with few carriers, all of one kind, the bands nearly settle it. Rigid bands are filled to each doping. Two simple models show how much it hangs on the scattering: one time for all carriers, and a rate in proportion to the density of states, as sound waves give. σ/τ is the conductivity for each second of that one time. A mean S is tr(σS)/tr σ, in which each direction counts by its conductivity, so off-diagonal terms can put it outside the three entries shown. The second model's rate can turn the sign of S, which is that model's doing and no prediction. Where heat excites about as many carriers as the doping gives, electrons and holes cancel in S, which then hangs on the gap and on the ratio of their times.

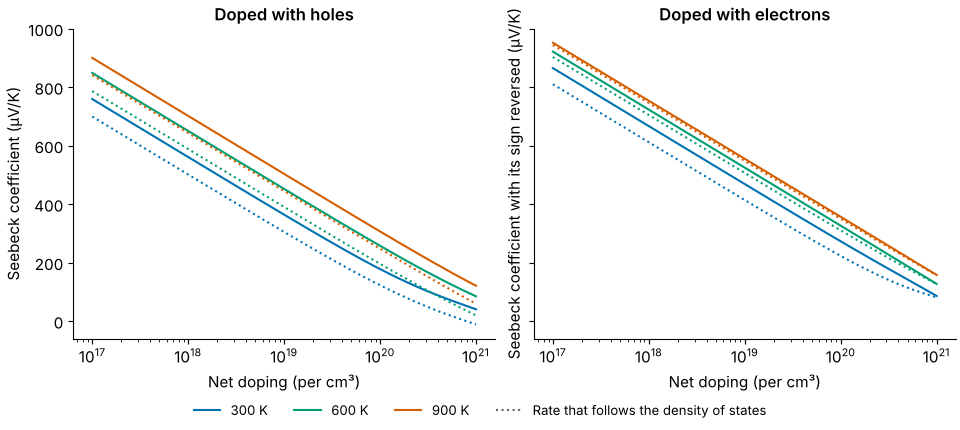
The Seebeck coefficient of Mg5Sb4S2O9 (F1) from its bands alone, for grains side by side. Solid lines give every carrier the same time between collisions, and dotted ones a rate of scattering in proportion to the density of states.

With holes, BoltzTraP2's sums give the following, with S in μV/K:

| T (K) | Net doping per cm³ | Fermi level into the band (eV) | S xx | S yy | S zz | Mean S | Mean S in the second model | σ/τ (S/(m s)) |
| --- | --- | --- | --- | --- | --- | --- | --- | --- |
| 300 | 10¹⁷ | −0.165 | +775 | +749 | +756 | +759 | +699 | 1.74×10¹⁵ |
| 300 | 3×10¹⁷ | −0.137 | +681 | +654 | +662 | +665 | +605 | 5.21×10¹⁵ |
| 300 | 10¹⁸ | −0.106 | +577 | +550 | +558 | +561 | +501 | 1.74×10¹⁶ |
| 300 | 3×10¹⁸ | −0.077 | +483 | +456 | +464 | +467 | +407 | 5.20×10¹⁶ |
| 300 | 10¹⁹ | −0.045 | +380 | +353 | +361 | +364 | +305 | 1.73×10¹⁷ |
| 300 | 3×10¹⁹ | −0.014 | +289 | +261 | +269 | +272 | +214 | 5.12×10¹⁷ |
| 300 | 10²⁰ | +0.027 | +195 | +165 | +173 | +178 | +123 | 1.64×10¹⁸ |
| 300 | 3×10²⁰ | +0.077 | +124 | +88 | +97 | +105 | +51 | 4.39×10¹⁸ |
| 300 | 10²¹ | +0.159 | +58 | +35 | +19 | +40 | −11 | 1.00×10¹⁹ |
| 600 | 10¹⁷ | −0.396 | +869 | +840 | +839 | +849 | +787 | 1.23×10¹⁵ |
| 600 | 3×10¹⁷ | −0.339 | +774 | +745 | +744 | +754 | +692 | 3.69×10¹⁵ |
| 600 | 10¹⁸ | −0.277 | +670 | +641 | +640 | +650 | +588 | 1.23×10¹⁶ |
| 600 | 3×10¹⁸ | −0.220 | +576 | +547 | +546 | +556 | +494 | 3.68×10¹⁶ |
| 600 | 10¹⁹ | −0.157 | +472 | +443 | +442 | +452 | +390 | 1.22×10¹⁷ |
| 600 | 3×10¹⁹ | −0.099 | +378 | +350 | +348 | +358 | +296 | 3.63×10¹⁷ |
| 600 | 10²⁰ | −0.032 | +277 | +250 | +247 | +257 | +196 | 1.16×10¹⁸ |
| 600 | 3×10²⁰ | +0.036 | +188 | +165 | +158 | +170 | +108 | 3.15×10¹⁸ |
| 600 | 10²¹ | +0.129 | +95 | +95 | +73 | +85 | +20 | 7.58×10¹⁸ |
| 900 | 10¹⁷ | −0.660 | +912 | +902 | +894 | +900 | +841 | 8.12×10¹⁴ |
| 900 | 3×10¹⁷ | −0.575 | +818 | +807 | +799 | +805 | +747 | 2.44×10¹⁵ |
| 900 | 10¹⁸ | −0.481 | +714 | +703 | +696 | +702 | +643 | 8.12×10¹⁵ |
| 900 | 3×10¹⁸ | −0.396 | +619 | +609 | +601 | +607 | +548 | 2.43×10¹⁶ |
| 900 | 10¹⁹ | −0.302 | +516 | +505 | +497 | +503 | +445 | 8.09×10¹⁶ |
| 900 | 3×10¹⁹ | −0.216 | +421 | +411 | +403 | +409 | +350 | 2.41×10¹⁷ |
| 900 | 10²⁰ | −0.120 | +318 | +309 | +301 | +307 | +248 | 7.79×10¹⁷ |
| 900 | 3×10²⁰ | −0.028 | +225 | +220 | +210 | +215 | +156 | 2.16×10¹⁸ |
| 900 | 10²¹ | +0.086 | +125 | +133 | +118 | +121 | +59 | 5.63×10¹⁸ |

With four different tenths of the k-points left out of the fit, the mean S at 300 K and 10¹⁹ holes per cm³ is +364.0, +364.0, +363.9 and +363.9.

With electrons, BoltzTraP2's sums give the following, with S in μV/K:

| T (K) | Net doping per cm³ | Fermi level into the band (eV) | S xx | S yy | S zz | Mean S | Mean S in the second model | σ/τ (S/(m s)) |
| --- | --- | --- | --- | --- | --- | --- | --- | --- |
| 300 | 10¹⁷ | −0.199 | −872 | −855 | −889 | −865 | −810 | 1.16×10¹⁵ |
| 300 | 3×10¹⁷ | −0.171 | −778 | −761 | −794 | −770 | −715 | 3.49×10¹⁵ |
| 300 | 10¹⁸ | −0.140 | −674 | −657 | −690 | −667 | −612 | 1.16×10¹⁶ |
| 300 | 3×10¹⁸ | −0.111 | −579 | −562 | −596 | −572 | −517 | 3.49×10¹⁶ |
| 300 | 10¹⁹ | −0.080 | −476 | −459 | −492 | −469 | −414 | 1.16×10¹⁷ |
| 300 | 3×10¹⁹ | −0.051 | −382 | −364 | −399 | −375 | −321 | 3.47×10¹⁷ |
| 300 | 10²⁰ | −0.017 | −281 | −262 | −298 | −273 | −223 | 1.14×10¹⁸ |
| 300 | 3×10²⁰ | +0.018 | −194 | −169 | −208 | −183 | −144 | 3.26×10¹⁸ |
| 300 | 10²¹ | +0.071 | −106 | −61 | −108 | −86 | −81 | 9.18×10¹⁸ |
| 600 | 10¹⁷ | −0.454 | −939 | −898 | −943 | −922 | −903 | 8.71×10¹⁴ |
| 600 | 3×10¹⁷ | −0.397 | −844 | −804 | −848 | −827 | −808 | 2.61×10¹⁵ |
| 600 | 10¹⁸ | −0.335 | −741 | −700 | −744 | −723 | −705 | 8.71×10¹⁵ |
| 600 | 3×10¹⁸ | −0.278 | −646 | −605 | −650 | −628 | −610 | 2.61×10¹⁶ |
| 600 | 10¹⁹ | −0.215 | −542 | −502 | −546 | −525 | −507 | 8.70×10¹⁶ |
| 600 | 3×10¹⁹ | −0.158 | −448 | −407 | −451 | −430 | −412 | 2.60×10¹⁷ |
| 600 | 10²⁰ | −0.094 | −344 | −302 | −347 | −326 | −310 | 8.56×10¹⁷ |
| 600 | 3×10²⁰ | −0.032 | −250 | −206 | −252 | −231 | −220 | 2.48×10¹⁸ |
| 600 | 10²¹ | +0.051 | −147 | −97 | −145 | −127 | −127 | 7.26×10¹⁸ |
| 900 | 10¹⁷ | −0.723 | −965 | −930 | −968 | −952 | −944 | 7.06×10¹⁴ |
| 900 | 3×10¹⁷ | −0.638 | −870 | −836 | −873 | −857 | −850 | 2.12×10¹⁵ |
| 900 | 10¹⁸ | −0.544 | −767 | −732 | −770 | −754 | −746 | 7.06×10¹⁵ |
| 900 | 3×10¹⁸ | −0.459 | −672 | −637 | −675 | −659 | −651 | 2.12×10¹⁶ |
| 900 | 10¹⁹ | −0.365 | −568 | −533 | −571 | −555 | −548 | 7.05×10¹⁶ |
| 900 | 3×10¹⁹ | −0.280 | −473 | −439 | −476 | −460 | −453 | 2.11×10¹⁷ |
| 900 | 10²⁰ | −0.184 | −370 | −335 | −372 | −357 | −350 | 6.96×10¹⁷ |
| 900 | 3×10²⁰ | −0.094 | −274 | −240 | −277 | −262 | −257 | 2.03×10¹⁸ |
| 900 | 10²¹ | +0.019 | −168 | −137 | −171 | −158 | −156 | 6.12×10¹⁸ |

With four different tenths of the k-points left out of the fit, the mean S at 300 K and 10¹⁹ electrons per cm³ is −467.8, −455.4, −468.2 and −467.2.

### Limits

The error bar on a Seebeck coefficient from the bands alone is its largest change when a tenth of the k-points is left out of the fit. That covers the sampling alone, and not the functional or the model. Along (0.07, 0.88, 0.47) the holes' mass is over 3, so their motion that way would be by hopping, and band transport's values along it aren't to be believed. Along (−0.03, −0.06, 1.00) the electrons' mass is over 3, so their motion that way would be by hopping, and band transport's values along it aren't to be believed. Spin–orbit coupling is left out of F1-1, though heavy elements make up much of a band edge in the run that relaxed the cell, so that side's mass is uncertain. No power factor is given. It would need the static permittivity and the elastic constants of this cell from DFT. The bands are taken as rigid, and as they are at 0 K. Whether the crystal can be doped so far, or survives these temperatures, isn't decided here.
